# Simulated properties of Ge2Bi3Sb3F32, polymorph S76

The nominal charges in Ge2Bi3Sb3F32 are Ge +4, Bi +3, Sb +5 and F -1. A structure search gave the polymorphs and their orderings their names. “The learned potential” is the interatomic potential of that search. These logs supplement a report on the compound, whose other calculations supply the inputs that aren't derived here.

S76, an ordered state, as relaxed in r²SCAN+rVV10 with no U, in fractional coordinates:
P1; a 5.543, b 9.406, c 11.337, α 98.7, β 98.3, γ 106.3
Ge 0.816 0.182 0.209
Ge 0.130 0.529 0.442
Bi 0.656 0.774 0.391
Bi 0.723 0.592 0.710
Bi 0.462 0.943 0.869
Sb 0.043 0.748 0.093
Sb 0.370 0.111 0.528
Sb 0.145 0.323 0.886
F 0.360 0.036 0.677
F 0.317 0.547 0.321
F 0.610 0.998 0.504
F 0.355 0.462 0.023
F 0.310 0.727 0.497
F 0.109 0.953 0.089
F 0.948 0.185 0.745
F 0.959 0.335 0.371
F 0.879 0.590 0.362
F 0.298 0.808 0.242
F 0.395 0.160 0.376
F 0.651 0.032 0.082
F 0.984 0.547 0.106
F 0.616 0.286 0.186
F 0.863 0.259 0.963
F 0.112 0.242 0.177
F 0.979 0.518 0.570
F 0.001 0.476 0.836
F 0.309 0.751 0.000
F 0.781 0.743 0.569
F 0.316 0.180 0.925
F 0.636 0.286 0.610
F 0.794 0.056 0.306
F 0.476 0.728 0.755
F 0.838 0.969 0.870
F 0.405 0.397 0.794
F 0.787 0.762 0.188
F 0.060 0.775 0.779
F 0.117 0.200 0.551
F 0.387 0.479 0.524
F 0.097 0.927 0.446
F 0.784 0.687 0.949
Ge has 4 or 6 F at 1.69–1.83 Å; Bi has 4 to 8 F at 2.03–2.54 Å (uncounted ones from 2.51); Sb has 6 F at 1.85–1.94 Å.
By those neighbours, no two Ge share an anion; the Bi polyhedra share corners with one another and form chains; no two Sb share an anion. All the bonds between cations and anions together form isolated groups and chains.

A calculation below may use another cell or other axes, or relax the structure again.

## Thermal conductivity of the lattice of polymorph S76

The phonons here are calculated in the learned interatomic potential that was used for the structure search.

Phonons carry heat in two ways. Each mode travels as a particle until it is scattered, which gives κ = Σ c·v·v·τ/V from its heat capacity c, group velocity v and lifetime τ. Where branches lie closer together than their widths, heat also passes between them like a wave. That second part, the coherence, comes from the terms of the Green–Kubo formula that join two different branches at one wave vector, each weighted by a Lorentzian of their difference in frequency with the sum of their widths. It is negligible in simple crystals, but its share grows with temperature, and it can dominate in large or soft cells. Both need the modes' widths, and so the cubic part of the energy.

### Polymorph S76

The structure (40 atoms in the primitive cell) is at rest in the potential, and its harmonic constants come from a supercell of 2520 atoms.

#### How anharmonic it is

Six supercells were drawn at each temperature from the harmonic phonons' own distribution of displacements, with zero-point motion and without modes under 0.3 THz. The measure is the rms of the force that the harmonic constants miss, over the rms of the whole force. The test's supercell is smaller than the phonons', and has harmonic constants of its own. Perturbation theory is taken here to be rough where that passes 0.4.

| T (K) | All atoms | F | Ge | Sb | Bi |
| --- | --- | --- | --- | --- | --- |
| 100 | 0.209 | 0.209 | 0.204 | 0.206 | 0.254 |
| 300 | 0.330 | 0.361 | 0.277 | 0.275 | 0.372 |
| 600 | 0.526 | 0.585 | 0.449 | 0.381 | 0.508 |

#### Third-order force constants

Each atom of the primitive cell was moved by ±0.03 Å along each axis, together with each atom within 5.43 Å of it, in a supercell of 120 atoms. That took 71,352 supercells. From the force F on a third atom, Φ = −[F(+,+) − F(+,−) − F(−,+) + F(−,−)]/(4h²), where h is the step. The constants were kept for the 51,334 ordered sets of three atoms, the first in the primitive cell, that all lie within that range of one another. They should not depend on the order of the three, and averaging over the orders changed them by 0.28%. They should also sum to zero over any one atom, since moving the whole crystal costs nothing. The cut-off breaks that rule slightly, and restoring it changed them by 0.77%.

#### Widths

A mode decays into two others, or merges with one, at a rate given by the golden rule, and its width is that rate over 2π. The sum runs over a mesh of 160 wave vectors, of which 82 are distinct, with tetrahedra for the conservation of energy. Natural isotopes add a width that doesn't depend on temperature. Widths here are full widths in THz, and a lifetime is τ = 1/(2π × width). These are the optical modes at Γ. The rule fails for a mode that is wider than its frequency, and overstates the isotopes' width in a flat branch. No separate long-range electric term is added to the phonons, so the splitting of longitudinal from transverse optical modes is missing at Γ and rough near it.

| Mode | THz | Width at 100 K | 300 K | 600 K | From isotopes | Lifetime at 300 K (ps) |
| --- | --- | --- | --- | --- | --- | --- |
| 4 | 0.89 | 0.1396 | 0.4302 | 0.8630 | 0.0000 | 0.370 |
| 5 | 1.06 | 0.1107 | 0.3462 | 0.6960 | 0.0000 | 0.460 |
| 6 | 1.31 | 0.0838 | 0.2639 | 0.5311 | 0.0000 | 0.603 |
| 7 | 1.41 | 0.0972 | 0.3046 | 0.6125 | 0.0000 | 0.522 |
| 8 | 1.48 | 0.0500 | 0.1595 | 0.3214 | 0.0001 | 0.998 |
| 9 | 1.57 | 0.0561 | 0.1834 | 0.3713 | 0.0000 | 0.868 |
| 10 | 1.66 | 0.0991 | 0.3089 | 0.6209 | 0.0000 | 0.515 |
| 11 | 1.76 | 0.0718 | 0.2277 | 0.4587 | 0.0000 | 0.699 |
| 12 | 1.82 | 0.1240 | 0.3870 | 0.7779 | 0.0001 | 0.411 |
| 13 | 1.92 | 0.0833 | 0.2644 | 0.5332 | 0.0001 | 0.602 |
| 14 | 2.03 | 0.0779 | 0.2492 | 0.5028 | 0.0001 | 0.638 |
| 15 | 2.19 | 0.1216 | 0.3781 | 0.7600 | 0.0001 | 0.421 |
| 16 | 2.27 | 0.0894 | 0.2859 | 0.5767 | 0.0001 | 0.557 |
| 17 | 2.45 | 0.0692 | 0.2276 | 0.4611 | 0.0000 | 0.699 |
| 18 | 2.51 | 0.1112 | 0.3550 | 0.7163 | 0.0001 | 0.448 |
| 19 | 2.51 | 0.0769 | 0.2452 | 0.4945 | 0.0001 | 0.649 |
| 20 | 2.60 | 0.0965 | 0.3123 | 0.6315 | 0.0001 | 0.510 |
| 21 | 2.68 | 0.0829 | 0.2636 | 0.5323 | 0.0000 | 0.604 |
| 22 | 2.74 | 0.1067 | 0.3354 | 0.6754 | 0.0001 | 0.474 |
| 23 | 2.78 | 0.0954 | 0.3064 | 0.6193 | 0.0001 | 0.519 |
| 24 | 2.83 | 0.0730 | 0.2384 | 0.4829 | 0.0001 | 0.667 |
| 25 | 2.95 | 0.1134 | 0.3664 | 0.7428 | 0.0000 | 0.434 |
| 26 | 3.10 | 0.0970 | 0.3123 | 0.6321 | 0.0001 | 0.510 |
| 27 | 3.20 | 0.0982 | 0.3290 | 0.6719 | 0.0000 | 0.484 |
| 28 | 3.26 | 0.0867 | 0.2789 | 0.5638 | 0.0000 | 0.571 |
| 29 | 3.32 | 0.1126 | 0.3599 | 0.7272 | 0.0002 | 0.442 |
| 30 | 3.44 | 0.1077 | 0.3519 | 0.7146 | 0.0004 | 0.452 |
| 31 | 3.61 | 0.0817 | 0.2620 | 0.5311 | 0.0003 | 0.607 |
| 32 | 3.67 | 0.1294 | 0.4159 | 0.8405 | 0.0000 | 0.383 |
| 33 | 3.78 | 0.1277 | 0.3986 | 0.8026 | 0.0001 | 0.399 |
| 34 | 3.93 | 0.1015 | 0.3205 | 0.6479 | 0.0000 | 0.497 |
| 35 | 3.99 | 0.1283 | 0.4207 | 0.8531 | 0.0001 | 0.378 |
| 36 | 4.15 | 0.1114 | 0.3518 | 0.7101 | 0.0000 | 0.452 |
| 37 | 4.23 | 0.1729 | 0.5375 | 1.0829 | 0.0008 | 0.296 |
| 38 | 4.40 | 0.1221 | 0.3898 | 0.7890 | 0.0002 | 0.408 |
| 39 | 4.58 | 0.1129 | 0.3557 | 0.7183 | 0.0000 | 0.447 |
| 40 | 4.79 | 0.1481 | 0.4666 | 0.9431 | 0.0001 | 0.341 |
| 41 | 4.83 | 0.1086 | 0.3503 | 0.7109 | 0.0001 | 0.454 |
| 42 | 4.99 | 0.1465 | 0.4574 | 0.9241 | 0.0000 | 0.348 |
| 43 | 5.04 | 0.1105 | 0.3569 | 0.7240 | 0.0000 | 0.446 |
| 44 | 5.28 | 0.1042 | 0.3294 | 0.6659 | 0.0000 | 0.483 |
| 45 | 5.46 | 0.1343 | 0.4205 | 0.8501 | 0.0000 | 0.379 |
| 46 | 5.65 | 0.1178 | 0.3563 | 0.7158 | 0.0000 | 0.447 |
| 47 | 5.70 | 0.0845 | 0.2587 | 0.5211 | 0.0000 | 0.615 |
| 48 | 5.85 | 0.1293 | 0.3953 | 0.7963 | 0.0000 | 0.403 |
| 49 | 5.96 | 0.0837 | 0.2778 | 0.5735 | 0.0001 | 0.573 |
| 50 | 6.02 | 0.1484 | 0.4506 | 0.9090 | 0.0000 | 0.353 |
| 51 | 6.08 | 0.1037 | 0.3252 | 0.6595 | 0.0001 | 0.489 |
| 52 | 6.36 | 0.1046 | 0.3182 | 0.6412 | 0.0000 | 0.500 |
| 53 | 6.49 | 0.1127 | 0.3452 | 0.6982 | 0.0000 | 0.461 |
| 54 | 6.57 | 0.1101 | 0.3343 | 0.6753 | 0.0000 | 0.476 |
| 55 | 6.76 | 0.1150 | 0.3548 | 0.7185 | 0.0000 | 0.449 |
| 56 | 6.79 | 0.1341 | 0.4311 | 0.8796 | 0.0000 | 0.369 |
| 57 | 6.93 | 0.1467 | 0.4689 | 0.9545 | 0.0000 | 0.339 |
| 58 | 7.34 | 0.0693 | 0.2100 | 0.4240 | 0.0000 | 0.758 |
| 59 | 7.57 | 0.1203 | 0.3680 | 0.7447 | 0.0014 | 0.431 |
| 60 | 7.77 | 0.1465 | 0.4234 | 0.8512 | 0.0001 | 0.376 |
| 61 | 7.84 | 0.0742 | 0.2219 | 0.4474 | 0.0001 | 0.717 |
| 62 | 7.92 | 0.0670 | 0.1979 | 0.3984 | 0.0005 | 0.802 |
| 63 | 8.06 | 0.0732 | 0.2124 | 0.4262 | 0.0000 | 0.749 |
| 64 | 8.15 | 0.0593 | 0.1715 | 0.3444 | 0.0001 | 0.928 |
| 65 | 8.28 | 0.0622 | 0.1713 | 0.3413 | 0.0005 | 0.927 |
| 66 | 8.39 | 0.0646 | 0.1822 | 0.3652 | 0.0002 | 0.873 |
| 67 | 8.44 | 0.0892 | 0.2526 | 0.5055 | 0.0004 | 0.629 |
| 68 | 8.45 | 0.0679 | 0.1955 | 0.3930 | 0.0002 | 0.813 |
| 69 | 8.54 | 0.0873 | 0.2440 | 0.4879 | 0.0004 | 0.651 |
| 70 | 8.61 | 0.0588 | 0.1614 | 0.3216 | 0.0005 | 0.983 |
| 71 | 8.66 | 0.0809 | 0.2229 | 0.4443 | 0.0001 | 0.714 |
| 72 | 8.71 | 0.0550 | 0.1529 | 0.3062 | 0.0004 | 1.04 |
| 73 | 8.79 | 0.0771 | 0.2134 | 0.4266 | 0.0001 | 0.745 |
| 74 | 8.84 | 0.1118 | 0.2900 | 0.5731 | 0.0001 | 0.549 |
| 75 | 8.93 | 0.0634 | 0.1784 | 0.3576 | 0.0004 | 0.890 |
| 76 | 9.01 | 0.0536 | 0.1525 | 0.3067 | 0.0002 | 1.04 |
| 77 | 9.03 | 0.0757 | 0.2030 | 0.4037 | 0.0002 | 0.783 |
| 78 | 9.09 | 0.0873 | 0.2326 | 0.4621 | 0.0002 | 0.684 |
| 79 | 9.20 | 0.1303 | 0.3630 | 0.7255 | 0.0001 | 0.438 |
| 80 | 9.42 | 0.0771 | 0.2098 | 0.4177 | 0.0000 | 0.759 |
| 81 | 9.50 | 0.1623 | 0.4194 | 0.8281 | 0.0001 | 0.379 |
| 82 | 9.60 | 0.0863 | 0.2320 | 0.4626 | 0.0006 | 0.684 |
| 83 | 9.82 | 0.0685 | 0.1923 | 0.3874 | 0.0148 | 0.768 |
| 84 | 10.35 | 0.1206 | 0.3484 | 0.7046 | 0.0104 | 0.444 |
| 85 | 10.53 | 0.1687 | 0.4528 | 0.9021 | 0.0014 | 0.350 |
| 86 | 10.73 | 0.2645 | 0.6859 | 1.3589 | 0.0001 | 0.232 |
| 87 | 11.07 | 0.1689 | 0.4469 | 0.8904 | 0.0073 | 0.350 |
| 88 | 11.17 | 0.1057 | 0.2916 | 0.5871 | 0.0281 | 0.498 |
| 89 | 11.76 | 0.1897 | 0.4608 | 0.9058 | 0.0025 | 0.343 |
| 90 | 13.05 | 0.2544 | 0.6093 | 1.1961 | 0.0000 | 0.261 |
| 91 | 13.89 | 0.2322 | 0.6458 | 1.3016 | 0.0002 | 0.246 |
| 92 | 14.22 | 0.2219 | 0.6242 | 1.2627 | 0.0025 | 0.254 |
| 93 | 14.44 | 0.3841 | 0.8323 | 1.5996 | 0.0000 | 0.191 |
| 94 | 15.41 | 0.1244 | 0.3616 | 0.7290 | 0.0000 | 0.440 |
| 95 | 15.49 | 0.1384 | 0.3472 | 0.6882 | 0.0000 | 0.458 |
| 96 | 15.56 | 0.0946 | 0.2676 | 0.5391 | 0.0000 | 0.595 |
| 97 | 15.90 | 0.1435 | 0.4059 | 0.8157 | 0.0000 | 0.392 |
| 98 | 16.86 | 0.1467 | 0.4111 | 0.8183 | 0.0000 | 0.387 |
| 99 | 17.17 | 0.1812 | 0.4224 | 0.8182 | 0.0017 | 0.375 |
| 100 | 17.36 | 0.1649 | 0.4146 | 0.8110 | 0.0002 | 0.384 |
| 101 | 17.60 | 0.2051 | 0.4619 | 0.8884 | 0.0069 | 0.340 |
| 102 | 17.91 | 0.1720 | 0.3772 | 0.7207 | 0.0037 | 0.418 |
| 103 | 17.97 | 0.1502 | 0.3787 | 0.7420 | 0.0017 | 0.418 |
| 104 | 18.09 | 0.2231 | 0.5413 | 1.0550 | 0.0034 | 0.292 |
| 105 | 18.61 | 0.1882 | 0.5017 | 0.9907 | 0.0001 | 0.317 |
| 106 | 19.20 | 0.2350 | 0.5671 | 1.1000 | 0.0023 | 0.280 |
| 107 | 19.34 | 0.1450 | 0.3077 | 0.5824 | 0.0012 | 0.515 |
| 108 | 19.74 | 0.2396 | 0.6048 | 1.1802 | 0.0067 | 0.260 |
| 109 | 19.87 | 0.1109 | 0.2805 | 0.5481 | 0.0002 | 0.567 |
| 110 | 20.14 | 0.2538 | 0.6351 | 1.2370 | 0.0191 | 0.243 |
| 111 | 20.27 | 0.0284 | 0.0688 | 0.1333 | 0.0001 | 2.31 |
| 112 | 20.29 | 0.0328 | 0.0830 | 0.1620 | 0.0000 | 1.92 |
| 113 | 20.74 | 0.0712 | 0.1568 | 0.2981 | 0.0027 | 0.998 |
| 114 | 21.14 | 0.0607 | 0.1370 | 0.2612 | 0.0022 | 1.14 |
| 115 | 21.62 | 0.0314 | 0.0676 | 0.1280 | 0.0000 | 2.36 |
| 116 | 21.93 | 0.0364 | 0.0851 | 0.1649 | 0.0007 | 1.86 |
| 117 | 22.02 | 0.0704 | 0.1450 | 0.2717 | 0.0000 | 1.10 |
| 118 | 22.29 | 0.0569 | 0.1049 | 0.1917 | 0.0054 | 1.44 |
| 119 | 24.08 | 0.0380 | 0.0831 | 0.1572 | 0.0834 | 0.956 |
| 120 | 24.85 | 0.0192 | 0.0391 | 0.0726 | 0.0005 | 4.02 |

Over the whole mesh at 300 K, with the branches numbered by frequency and the means weighted by heat capacity:

| Branch | Mean THz | Heat capacity (kJ/(m³ K)) | Mean speed (km/s) | Mean width (THz) | Particle conductivity (mW/(m K)) |
| --- | --- | --- | --- | --- | --- |
| 1 | 0.53 | 24.0 | 1.068 | 0.1867 | 17.7 |
| 2 | 0.80 | 24.6 | 0.949 | 0.1802 | 26.1 |
| 3 | 0.95 | 24.5 | 0.818 | 0.2013 | 9.0 |
| 4 | 1.11 | 24.7 | 0.758 | 0.2105 | 5.0 |
| 5 | 1.25 | 24.7 | 0.569 | 0.2276 | 2.6 |
| 6 | 1.38 | 24.6 | 0.525 | 0.2306 | 2.0 |
| 7 | 1.48 | 24.6 | 0.498 | 0.2208 | 1.9 |
| 8 | 1.58 | 24.6 | 0.450 | 0.2068 | 1.5 |
| 9 | 1.69 | 24.6 | 0.461 | 0.2103 | 1.6 |
| 10 | 1.77 | 24.6 | 0.395 | 0.2520 | 1.0 |
| 11 | 1.86 | 24.6 | 0.368 | 0.2579 | 0.9 |
| 12 | 1.93 | 24.5 | 0.401 | 0.2682 | 1.0 |
| 13 | 2.01 | 24.5 | 0.342 | 0.2679 | 0.8 |
| 14 | 2.11 | 24.5 | 0.365 | 0.2608 | 0.8 |
| 15 | 2.20 | 24.5 | 0.328 | 0.2859 | 0.6 |
| 16 | 2.30 | 24.5 | 0.367 | 0.2756 | 0.8 |
| 17 | 2.40 | 24.4 | 0.336 | 0.2832 | 0.7 |
| 18 | 2.48 | 24.4 | 0.292 | 0.2673 | 0.5 |
| 19 | 2.55 | 24.4 | 0.277 | 0.2759 | 0.4 |
| 20 | 2.62 | 24.4 | 0.295 | 0.2887 | 0.5 |
| 21 | 2.71 | 24.4 | 0.279 | 0.2698 | 0.5 |
| 22 | 2.78 | 24.3 | 0.262 | 0.2954 | 0.4 |
| 23 | 2.84 | 24.3 | 0.261 | 0.2982 | 0.4 |
| 24 | 2.92 | 24.3 | 0.290 | 0.3306 | 0.4 |
| 25 | 3.02 | 24.3 | 0.295 | 0.3115 | 0.4 |
| 26 | 3.13 | 24.2 | 0.301 | 0.3232 | 0.4 |
| 27 | 3.24 | 24.2 | 0.334 | 0.3410 | 0.5 |
| 28 | 3.33 | 24.2 | 0.298 | 0.3399 | 0.4 |
| 29 | 3.40 | 24.1 | 0.309 | 0.3226 | 0.5 |
| 30 | 3.50 | 24.1 | 0.258 | 0.3493 | 0.4 |
| 31 | 3.56 | 24.1 | 0.286 | 0.3295 | 0.4 |
| 32 | 3.66 | 24.0 | 0.288 | 0.3704 | 0.3 |
| 33 | 3.74 | 24.0 | 0.302 | 0.3957 | 0.4 |
| 34 | 3.89 | 24.0 | 0.369 | 0.3722 | 0.6 |
| 35 | 4.00 | 23.9 | 0.261 | 0.3847 | 0.3 |
| 36 | 4.15 | 23.9 | 0.233 | 0.4008 | 0.2 |
| 37 | 4.27 | 23.8 | 0.296 | 0.4323 | 0.3 |
| 38 | 4.39 | 23.8 | 0.312 | 0.3841 | 0.4 |
| 39 | 4.52 | 23.7 | 0.307 | 0.4001 | 0.3 |
| 40 | 4.73 | 23.6 | 0.383 | 0.4064 | 0.5 |
| 41 | 4.89 | 23.5 | 0.246 | 0.3812 | 0.3 |
| 42 | 4.99 | 23.5 | 0.174 | 0.3849 | 0.1 |
| 43 | 5.16 | 23.4 | 0.278 | 0.3750 | 0.4 |
| 44 | 5.32 | 23.3 | 0.186 | 0.3425 | 0.1 |
| 45 | 5.53 | 23.2 | 0.201 | 0.3418 | 0.2 |
| 46 | 5.64 | 23.1 | 0.230 | 0.3482 | 0.2 |
| 47 | 5.74 | 23.1 | 0.214 | 0.3089 | 0.2 |
| 48 | 5.86 | 23.0 | 0.208 | 0.3429 | 0.2 |
| 49 | 5.95 | 23.0 | 0.182 | 0.3568 | 0.1 |
| 50 | 6.08 | 22.9 | 0.179 | 0.3350 | 0.1 |
| 51 | 6.18 | 22.8 | 0.221 | 0.3838 | 0.2 |
| 52 | 6.33 | 22.7 | 0.209 | 0.3543 | 0.2 |
| 53 | 6.41 | 22.7 | 0.252 | 0.3809 | 0.2 |
| 54 | 6.51 | 22.6 | 0.242 | 0.3764 | 0.2 |
| 55 | 6.64 | 22.5 | 0.293 | 0.4121 | 0.3 |
| 56 | 6.87 | 22.4 | 0.236 | 0.4388 | 0.2 |
| 57 | 7.07 | 22.3 | 0.248 | 0.3938 | 0.2 |
| 58 | 7.41 | 22.0 | 0.199 | 0.2657 | 0.3 |
| 59 | 7.57 | 21.9 | 0.158 | 0.4005 | 0.1 |
| 60 | 7.80 | 21.8 | 0.179 | 0.2478 | 0.2 |
| 61 | 7.91 | 21.7 | 0.232 | 0.2718 | 0.3 |
| 62 | 7.99 | 21.6 | 0.230 | 0.2499 | 0.4 |
| 63 | 8.09 | 21.6 | 0.198 | 0.2495 | 0.2 |
| 64 | 8.19 | 21.5 | 0.271 | 0.2209 | 0.5 |
| 65 | 8.27 | 21.4 | 0.210 | 0.2223 | 0.3 |
| 66 | 8.35 | 21.4 | 0.248 | 0.2132 | 0.4 |
| 67 | 8.42 | 21.3 | 0.171 | 0.2161 | 0.2 |
| 68 | 8.48 | 21.3 | 0.188 | 0.2127 | 0.2 |
| 69 | 8.54 | 21.2 | 0.207 | 0.2267 | 0.3 |
| 70 | 8.61 | 21.2 | 0.152 | 0.2150 | 0.2 |
| 71 | 8.67 | 21.1 | 0.194 | 0.2260 | 0.2 |
| 72 | 8.73 | 21.1 | 0.209 | 0.2116 | 0.3 |
| 73 | 8.79 | 21.0 | 0.211 | 0.2104 | 0.3 |
| 74 | 8.86 | 21.0 | 0.230 | 0.2076 | 0.4 |
| 75 | 8.91 | 20.9 | 0.237 | 0.2051 | 0.4 |
| 76 | 9.00 | 20.9 | 0.163 | 0.2175 | 0.2 |
| 77 | 9.07 | 20.8 | 0.174 | 0.2586 | 0.2 |
| 78 | 9.15 | 20.8 | 0.181 | 0.2397 | 0.3 |
| 79 | 9.23 | 20.7 | 0.206 | 0.2549 | 0.3 |
| 80 | 9.49 | 20.5 | 0.175 | 0.2595 | 0.2 |
| 81 | 9.59 | 20.4 | 0.208 | 0.2416 | 0.2 |
| 82 | 9.67 | 20.3 | 0.215 | 0.2525 | 0.2 |
| 83 | 9.81 | 20.2 | 0.131 | 0.2271 | 0.1 |
| 84 | 10.43 | 19.7 | 0.148 | 0.3170 | 0.1 |
| 85 | 10.64 | 19.5 | 0.258 | 0.4473 | 0.2 |
| 86 | 10.97 | 19.3 | 0.327 | 0.5209 | 0.3 |
| 87 | 11.19 | 19.1 | 0.229 | 0.4696 | 0.2 |
| 88 | 11.47 | 18.8 | 0.655 | 0.5186 | 1.6 |
| 89 | 11.77 | 18.6 | 0.415 | 0.5188 | 0.4 |
| 90 | 13.03 | 17.4 | 0.596 | 0.5890 | 0.8 |
| 91 | 13.75 | 16.8 | 0.337 | 0.5928 | 0.2 |
| 92 | 14.20 | 16.4 | 0.170 | 0.6139 | 0.1 |
| 93 | 14.51 | 16.1 | 0.805 | 0.6582 | 1.3 |
| 94 | 15.30 | 15.4 | 0.358 | 0.4414 | 0.3 |
| 95 | 15.70 | 15.0 | 0.296 | 0.3299 | 0.5 |
| 96 | 15.91 | 14.8 | 0.604 | 0.3512 | 1.0 |
| 97 | 16.28 | 14.5 | 1.114 | 0.4670 | 2.6 |
| 98 | 17.04 | 13.8 | 0.520 | 0.3710 | 0.7 |
| 99 | 17.29 | 13.6 | 0.276 | 0.4032 | 0.2 |
| 100 | 17.44 | 13.4 | 0.320 | 0.4267 | 0.2 |
| 101 | 17.62 | 13.3 | 0.330 | 0.4634 | 0.2 |
| 102 | 17.95 | 13.0 | 0.256 | 0.3725 | 0.1 |
| 103 | 18.08 | 12.9 | 0.315 | 0.4451 | 0.2 |
| 104 | 18.40 | 12.6 | 0.786 | 0.4817 | 1.2 |
| 105 | 18.76 | 12.3 | 0.789 | 0.4773 | 1.0 |
| 106 | 19.11 | 12.0 | 0.526 | 0.4590 | 0.5 |
| 107 | 19.38 | 11.7 | 0.557 | 0.4496 | 0.5 |
| 108 | 19.66 | 11.5 | 0.501 | 0.4875 | 0.4 |
| 109 | 19.98 | 11.2 | 0.271 | 0.2559 | 0.3 |
| 110 | 20.18 | 11.1 | 0.264 | 0.3964 | 0.1 |
| 111 | 20.26 | 11.0 | 0.061 | 0.0913 | 0.0 |
| 112 | 20.36 | 10.9 | 0.267 | 0.2015 | 0.4 |
| 113 | 20.73 | 10.6 | 0.397 | 0.2132 | 0.5 |
| 114 | 21.06 | 10.4 | 0.313 | 0.0865 | 1.0 |
| 115 | 21.69 | 9.9 | 0.196 | 0.0896 | 0.4 |
| 116 | 21.87 | 9.7 | 0.140 | 0.0838 | 0.2 |
| 117 | 22.13 | 9.5 | 0.234 | 0.1115 | 0.4 |
| 118 | 22.31 | 9.4 | 0.380 | 0.1119 | 0.8 |
| 119 | 24.00 | 8.2 | 0.390 | 0.1606 | 0.6 |
| 120 | 25.13 | 7.4 | 0.508 | 0.1541 | 1.1 |

The heat capacity comes to 2.41 MJ/(m³ K), and the last column to 0.114 W/(m K). The mean mode moves at 0.33 km/s and has a width of 0.32 THz, against a mean spacing between branches of 25.33/120 = 0.21 THz. Weighted by the particle conductivity, the median speed is 1.07 km/s, the median lifetime 0.84 ps and the median mean free path 0.78 nm.

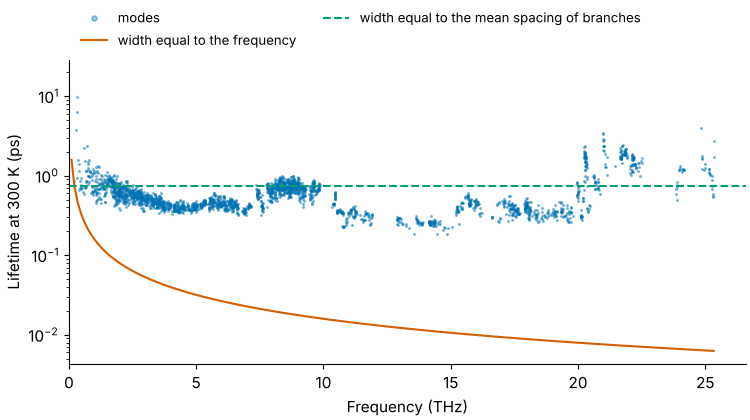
The lifetimes at 300 K of 2,500 modes of S76, picked at random from the mesh's distinct wave vectors. Modes below the dashed line overlap their neighbours, as do some above it where branches crowd. Below the solid line a mode would hardly oscillate, and 1 of those drawn lies there.

#### The conductivity

Conductivities are in W/(m K). x, y and z are the Cartesian axes in which the conventional cell's unit vectors are a = (1.000, −0.015, −0.002), b = (−0.249, 0.968, −0.015), c = (−0.146, −0.171, 0.974).

| T (K) | xx | yy | zz | yz | xz | xy | Mean as particles | Mean between branches | Mean in total | Width ÷ frequency, capped at 100%, mean by heat capacity |
| --- | --- | --- | --- | --- | --- | --- | --- | --- | --- | --- |
| 50 | 0.774 | 0.559 | 0.534 | −0.029 | 0.001 | 0.046 | 0.537 | 0.086 | 0.622 | 1.9% |
| 100 | 0.542 | 0.435 | 0.432 | 0.009 | −0.011 | 0.019 | 0.271 | 0.198 | 0.470 | 3.2% |
| 150 | 0.524 | 0.439 | 0.446 | 0.024 | −0.012 | 0.013 | 0.192 | 0.277 | 0.470 | 4.3% |
| 200 | 0.540 | 0.459 | 0.474 | 0.031 | −0.011 | 0.012 | 0.154 | 0.337 | 0.491 | 5.3% |
| 300 | 0.579 | 0.500 | 0.526 | 0.037 | −0.010 | 0.012 | 0.114 | 0.421 | 0.535 | 7.3% |
| 400 | 0.609 | 0.532 | 0.566 | 0.040 | −0.008 | 0.014 | 0.092 | 0.477 | 0.569 | 9.3% |
| 500 | 0.633 | 0.559 | 0.597 | 0.041 | −0.007 | 0.015 | 0.076 | 0.520 | 0.596 | 11.4% |
| 600 | 0.653 | 0.582 | 0.623 | 0.043 | −0.007 | 0.016 | 0.065 | 0.554 | 0.619 | 13.5% |
| 750 | 0.679 | 0.612 | 0.655 | 0.044 | −0.005 | 0.018 | 0.054 | 0.595 | 0.649 | 16.6% |
| 900 | 0.703 | 0.640 | 0.683 | 0.046 | −0.003 | 0.021 | 0.045 | 0.630 | 0.675 | 19.6% |

At 300 K the principal values are 0.471, 0.552 and 0.581, and the terms between branches give 79% of the mean. From 300 to 600 K the mean goes as T to the power 0.21, where particles with a classical heat capacity would give −1. The value at 50 K hangs on few modes, and is the least sure.

With the heat capacity C, the mean conductivity gives the diffusivity κ/C, which sets how fast a change of temperature spreads, and the effusivity √(κC), which sets how much heat a surface takes up.

| T (K) | κ (W/(m K)) | C (MJ/(m³ K)) | Diffusivity (mm²/s) | Effusivity (W √s/(m² K)) |
| --- | --- | --- | --- | --- |
| 100 | 0.470 | 1.29 | 0.364 | 780 |
| 300 | 0.535 | 2.41 | 0.222 | 1140 |
| 600 | 0.619 | 2.79 | 0.222 | 1310 |

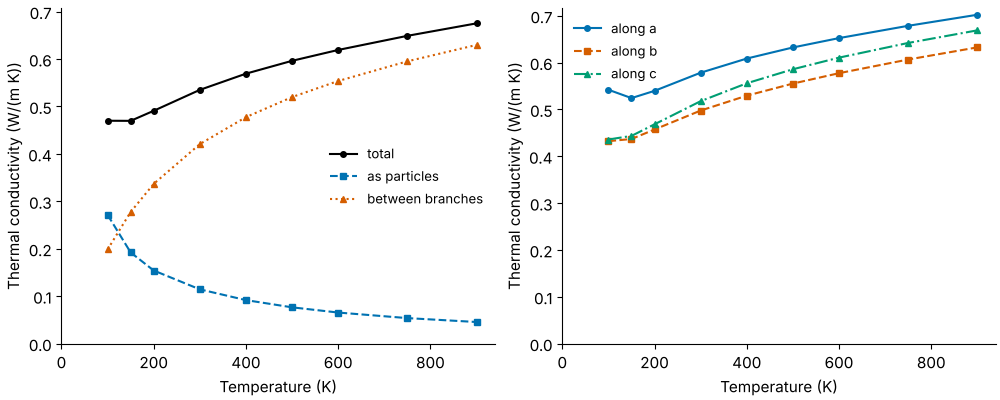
The lattice's thermal conductivity of S76, from the first run (on a mesh, with Lorentzian lines), as the mean over directions with its two parts (left), and in total along the conventional cell's axes (right).

#### Which phonons carry it

| Frequency (THz) | Particle conductivity at 300 K (mW/(m K)) |
| --- | --- |
| 0.00 to 1.27 | 58.7 |
| 1.27 to 2.53 | 15.8 |
| 2.53 to 3.80 | 6.1 |
| 3.80 to 5.07 | 3.0 |
| 5.07 to 6.33 | 1.9 |
| 6.33 to 7.60 | 1.6 |
| 7.60 to 8.87 | 4.2 |
| 8.87 to 10.13 | 2.2 |
| 10.13 to 11.40 | 1.2 |
| 11.40 to 12.67 | 1.6 |
| 12.67 to 13.93 | 1.1 |
| 13.93 to 15.20 | 1.4 |
| 15.20 to 16.47 | 3.2 |
| 16.47 to 17.73 | 2.6 |
| 17.73 to 19.00 | 2.6 |
| 19.00 to 20.27 | 1.8 |
| 20.27 to 21.53 | 1.9 |
| 21.53 to 22.80 | 1.8 |
| 22.80 to 24.07 | 0.3 |
| 24.07 to 25.33 | 1.4 |

| Mean free path up to (nm) | Share of the particle conductivity |
| --- | --- |
| 0.060 | 0.3% |
| 0.12 | 4.2% |
| 0.24 | 18.5% |
| 0.48 | 37.3% |
| 0.96 | 55.0% |
| 1.9 | 65.7% |
| 3.9 | 72.2% |
| 7.7 | 83.2% |
| 15 | 92.1% |

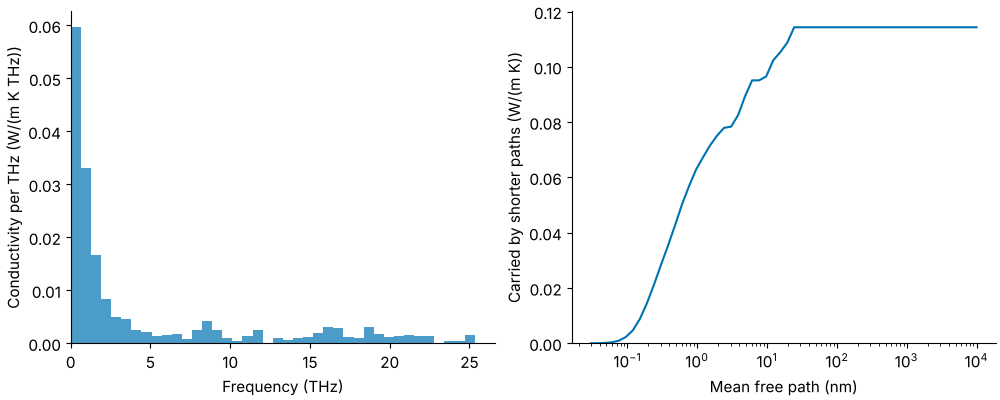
Which phonons of S76 carry the particle part of the conductivity at 300 K, by frequency (left) and accumulated over mean free path (right). Half of it comes from under 1.2 THz, and half from paths shorter than 0.78 nm.

Walls a distance L apart add a rate of about v/L to each mode. This is the mean conductivity with them, taking the terms between branches as unchanged, beside that of an isotopically pure crystal.

| T (K) | Large crystal | L = 10 nm | L = 30 nm | L = 100 nm | L = 1,000 nm | No isotopes |
| --- | --- | --- | --- | --- | --- | --- |
| 100 | 0.470 | 0.362 | 0.404 | 0.439 | 0.466 | 0.470 |
| 300 | 0.535 | 0.514 | 0.525 | 0.531 | 0.534 | 0.537 |
| 600 | 0.619 | 0.612 | 0.616 | 0.618 | 0.619 | 0.621 |

#### Convergence

At 300 K, as means over directions in W/(m K):

| Run | Wave vectors | Range of the constants (Å) | As particles | Between branches | Total |
| --- | --- | --- | --- | --- | --- |
| Main | 160 | 5.43 | 0.114 | 0.421 | 0.535 |
| Coarser mesh | 45 | 5.43 | 0.088 | 0.409 | 0.497 |
| Coarser mesh and shorter range | 45 | 4.45 | 0.092 | 0.403 | 0.495 |

The runs' differences give an error bar on the mean at 300 K. Where the finer mesh gives more, what a mesh misses is taken to go as its spacing.

| Source | Arithmetic | Change (W/(m K)) |
| --- | --- | --- |
| Mesh, carried on to an endless one | (0.535 − 0.497)/(∛(160/45) − 1) | 0.072 |
| Range of the constants | 0.495 − 0.497 | −0.002 |

The root of the sum of their squares is 0.072 W/(m K).

A finite mesh misses the longest sound waves, and relaxation times treat collisions that keep the crystal momentum as if they resisted the flow. Both tend to make the value too low, and leaving out four-phonon scattering and defects makes it too high.

### The polymorph's values

At 300 K the mean is 0.53 ± 0.07 W/(m K). That bar is the mean's alone, and covers the mesh and the range of the third-order constants, but those constants weren't tested against DFT for S76. It doesn't cover the harmonic supercell's size, four-phonon scattering, the shift of frequencies with temperature or defects, which may matter more.

At 300 K S76 conducts 0.578, 0.497 and 0.518 W/(m K) along its conventional axes a, b and c. Half of its particle part comes from mean free paths under 0.78 nm, and grains of 30 nm would bring the mean down to 0.525 W/(m K).

The formula for the coherence counts beating within one layer, chain or molecular unit as flow, even where no force joins that unit to the next. So it can overstate the conductivity across weak bonds, and with it the mean, which the bar doesn't cover. With the force constants interpolated between the supercell's own wave vectors, S76 has imaginary modes down to 0.29i THz, which are left out of any sum that meets them. At q = (1/6, 0, 1/6) in the conventional cell's reciprocal axes, interpolation gives 0.29i THz, and a supercell that holds that wave vector gives 0.40 THz. So that mode is an artefact of the interpolation. In S76 53% of the rms force at 600 K isn't harmonic, so its values at that temperature and above are rough. No separate long-range electric term is added to the phonons, so the splitting of longitudinal from transverse optical modes is missing at Γ and rough near it. The values are for a perfect crystal, and assume that the phase survives at each temperature.

The terms between branches here have Lorentzian lines, which overstate the pairs of modes that lie far apart in frequency. A rough test took the modes as damped oscillators instead, with 16 wave vectors, a small supercell and the widths found before. At 300 K it lowers the mean conductivity of S76 by 14%, or 15% in the worst direction. So the values with Lorentzians are probably too high by about that much, which their bars don't cover.

## Inelastic neutron scattering of polymorph S76

The phonons here are calculated in the learned interatomic potential that was used for the structure search.

A neutron that creates a phonon loses that phonon's energy, so the scattering at each momentum transfer Q maps the spectrum. For one mode of angular frequency ω and eigenvector e, the strength is |Σ b·exp(−Q·U·Q/2)·(Q·e)/√m|²·(n + 1)·ħ/(2ω). Σ runs over the primitive cell's N atoms, b is the natural element's coherent scattering length in pymatgen's table, U the atom's mean square displacement, m its mass and n the mode's occupation. The dynamical matrix is taken at Q with the atoms' positions in its phases, so e already holds the phase factor through which the atoms interfere. S(Q, E) is the sum of the strengths in an energy bin, averaged over the directions of Q, and divided by N and by the bin's width. Modes under 0.1 THz are left out.

### Polymorph S76

The phonons are the learned potential's, from a supercell of 2520 atoms. In each of 40 shells of Q, 0.25 1/Å thick, 100 vectors were drawn at random. The table gives S(Q, E) in thousandths of fm² per meV and atom, averaged over ranges of Q in 1/Å. Empty rows are skipped. Below the optical modes the scattering comes from few of the vectors, and is the least sure. Warming fills the low modes, but its thermal factor also weakens every one-phonon line, so the warm spectrum can lie under the cold one at high energies.

| Energy (meV) | 20 K, Q 0 to 2 | 20 K, Q 2 to 4 | 20 K, Q 4 to 6 | 20 K, Q 6 to 8 | 20 K, Q 8 to 10 | 300 K, Q 2 to 10 |
| --- | --- | --- | --- | --- | --- | --- |
| 0.0 to 2.6 | 3.5 | 38.1 | 105.3 | 199.5 | 253.6 | 556.2 |
| 2.6 to 5.2 | 4.1 | 57.6 | 139.3 | 227.1 | 322.9 | 413.0 |
| 5.2 to 7.8 | 5.5 | 59.9 | 155.6 | 248.2 | 350.4 | 312.5 |
| 7.8 to 10.4 | 5.2 | 57.7 | 150.1 | 241.5 | 330.3 | 229.8 |
| 10.4 to 13.0 | 4.4 | 50.8 | 125.4 | 205.9 | 291.5 | 164.6 |
| 13.0 to 15.6 | 3.3 | 41.0 | 102.3 | 165.8 | 224.1 | 114.3 |
| 15.6 to 18.2 | 1.9 | 23.7 | 61.2 | 101.2 | 133.5 | 64.8 |
| 18.2 to 20.8 | 1.5 | 19.2 | 47.4 | 79.6 | 109.7 | 44.0 |
| 20.8 to 23.3 | 1.3 | 16.4 | 38.5 | 65.9 | 90.0 | 30.4 |
| 23.3 to 25.9 | 2.3 | 21.7 | 55.0 | 94.1 | 121.6 | 40.5 |
| 25.9 to 28.5 | 1.9 | 16.1 | 39.9 | 68.9 | 95.2 | 29.7 |
| 28.5 to 31.1 | 0.9 | 7.0 | 17.5 | 30.3 | 43.3 | 13.5 |
| 31.1 to 33.7 | 2.0 | 13.5 | 34.2 | 60.9 | 83.2 | 23.9 |
| 33.7 to 36.3 | 4.9 | 23.1 | 57.3 | 102.5 | 139.9 | 36.4 |
| 36.3 to 38.9 | 3.7 | 15.0 | 37.1 | 65.0 | 92.4 | 23.2 |
| 38.9 to 41.5 | 2.3 | 8.5 | 21.8 | 37.9 | 51.9 | 12.9 |
| 41.5 to 44.1 | 0.8 | 3.0 | 7.9 | 14.7 | 21.6 | 6.5 |
| 44.1 to 46.7 | 1.0 | 5.5 | 13.3 | 24.4 | 34.9 | 10.8 |
| 46.7 to 49.3 | 0.6 | 3.2 | 8.5 | 15.7 | 22.0 | 6.7 |
| 49.3 to 51.9 | 0.0 | 0.1 | 0.2 | 0.5 | 0.6 | 0.2 |
| 51.9 to 54.5 | 0.2 | 1.5 | 4.0 | 6.6 | 10.1 | 3.1 |
| 54.5 to 57.1 | 0.2 | 1.3 | 3.5 | 6.6 | 8.4 | 2.6 |
| 57.1 to 59.7 | 0.4 | 3.2 | 8.2 | 13.5 | 21.0 | 6.2 |
| 59.7 to 62.3 | 0.2 | 0.8 | 2.0 | 3.9 | 5.7 | 1.4 |
| 62.3 to 64.8 | 0.2 | 2.2 | 5.5 | 9.3 | 14.4 | 3.6 |
| 64.8 to 67.4 | 0.3 | 3.4 | 8.4 | 14.7 | 21.0 | 5.3 |
| 67.4 to 70.0 | 0.1 | 0.9 | 2.3 | 3.6 | 5.4 | 1.3 |
| 70.0 to 72.6 | 0.7 | 3.9 | 9.7 | 16.9 | 24.0 | 5.6 |
| 72.6 to 75.2 | 0.7 | 3.6 | 9.3 | 15.6 | 23.7 | 5.8 |
| 75.2 to 77.8 | 0.4 | 2.0 | 4.9 | 8.9 | 13.0 | 3.3 |
| 77.8 to 80.4 | 0.5 | 2.5 | 5.9 | 10.6 | 15.4 | 4.0 |
| 80.4 to 83.0 | 0.5 | 2.3 | 6.4 | 11.3 | 16.6 | 3.7 |
| 83.0 to 85.6 | 1.0 | 3.7 | 9.1 | 17.0 | 25.3 | 5.2 |
| 85.6 to 88.2 | 0.3 | 1.5 | 3.9 | 7.0 | 10.8 | 2.4 |
| 88.2 to 90.8 | 0.5 | 2.1 | 5.2 | 8.7 | 13.0 | 2.9 |
| 90.8 to 93.4 | 0.4 | 1.9 | 4.7 | 7.6 | 11.7 | 2.2 |
| 98.6 to 101.2 | 0.1 | 1.1 | 2.1 | 4.4 | 5.6 | 1.4 |
| 101.2 to 103.8 | 0.0 | 0.4 | 0.7 | 1.4 | 2.0 | 0.5 |
| 103.8 to 106.3 | 0.1 | 0.6 | 1.1 | 2.5 | 2.9 | 0.7 |

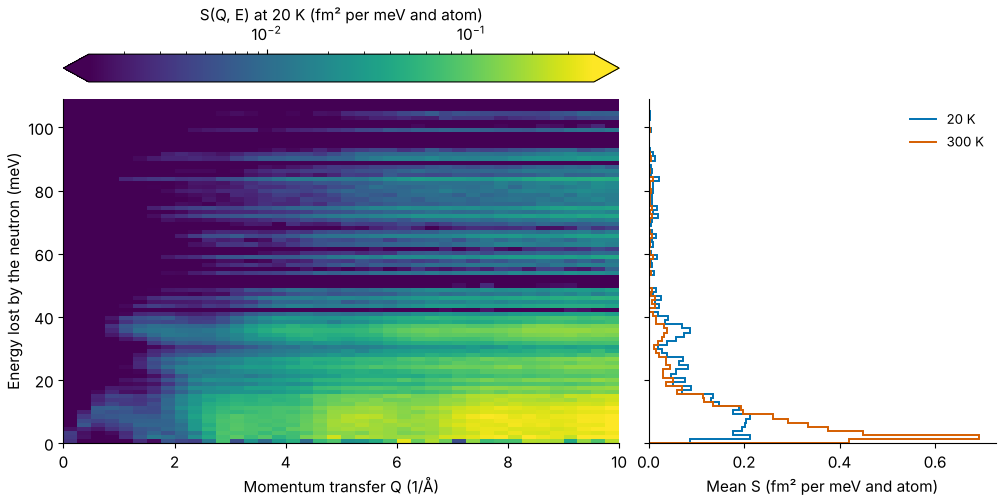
The coherent one-phonon scattering by a powder of S76 at 20 K (left, on a logarithmic scale), and its mean over Q from 2 to 10 1/Å at two temperatures (right). The speckle comes from sampling 100 vectors in each shell of Q.

These are the peaks of the mean spectrum at 20 K. A peak is a bin, 1.30 meV wide, that stands over three combined standard errors above the dip between it and any higher one. The search starts after the first bin that lies wholly above 0.1 THz, and at most the ten highest are listed.

| Energy (meV) | THz | S (fm² per meV and atom) | Standard error of S over ten batches of directions |
| --- | --- | --- | --- |
| 8.4 | 2.04 | 0.2123 | ±0.0027 |
| 11.0 | 2.67 | 0.1896 | ±0.0015 |
| 17.5 | 4.23 | 0.0889 | ±0.0014 |
| 20.1 | 4.86 | 0.0758 | ±0.0011 |
| 24.0 | 5.80 | 0.0820 | ±0.0007 |
| 26.6 | 6.43 | 0.0720 | ±0.0011 |
| 35.7 | 8.62 | 0.0873 | ±0.0004 |
| 39.6 | 9.56 | 0.0410 | ±0.0004 |
| 43.4 | 10.51 | 0.0230 | ±0.0003 |
| 46.0 | 11.13 | 0.0255 | ±0.0004 |

### Limits

As a test, six supercells were drawn from the harmonic phonons' own distribution of displacements, with zero-point motion. This is the rms force that the harmonic constants miss in them, as a share of the whole, at the first of 100, 300 and 600 K where it passes 40%. The test's supercell is smaller than the phonons', and has harmonic constants of its own. A large share need not shift an element's mean frequency much.

| T (K) | All atoms of S76 | F | Ge | Sb | Bi |
| --- | --- | --- | --- | --- | --- |
| 600 | 53% | 59% | 45% | 38% | 51% |

The bars cover the sampling alone. Incoherent scattering, absorption, scattering by several phonons and the modes' widths are left out, as is which Q and E an instrument can reach. With the force constants interpolated between the supercell's own wave vectors, S76 has imaginary modes down to 0.29i THz, which are left out of any sum that meets them. At q = (1/6, 0, 1/6) in the conventional cell's reciprocal axes, interpolation gives 0.29i THz, and a supercell that holds that wave vector gives 0.40 THz. So that mode is an artefact of the interpolation. In S76 53% of the rms force at 600 K isn't harmonic, so its values at that temperature and above are rough. No separate long-range electric term is added to the phonons, so the splitting of longitudinal from transverse optical modes is missing at Γ and rough near it.

## Powder patterns and thermal motion of polymorph S76

DFT here is VASP in r²SCAN+rVV10.

The phonons here are calculated in the learned interatomic potential that was used for the structure search.

A powder pattern is how a laboratory would recognise the phase. The lines' places follow from the cell by Bragg's law, λ = 2d sin θ, and their strengths from the structure factor F = Σ f·exp(−2π² g·U·g)·exp(2πi g·r), summed over the atoms. Here g is the reciprocal vector of length 1/d, r an atom's place, U its tensor of mean square displacements, and f its scattering strength. For X-rays f starts at the atomic number and falls with sin θ/λ, and for neutrons it's a fixed length, which doesn't grow with the atomic number. Both come from standard tables for neutral, natural atoms. The wavelength is set to λ = 1.5406 Å (copper Kα₁) throughout.

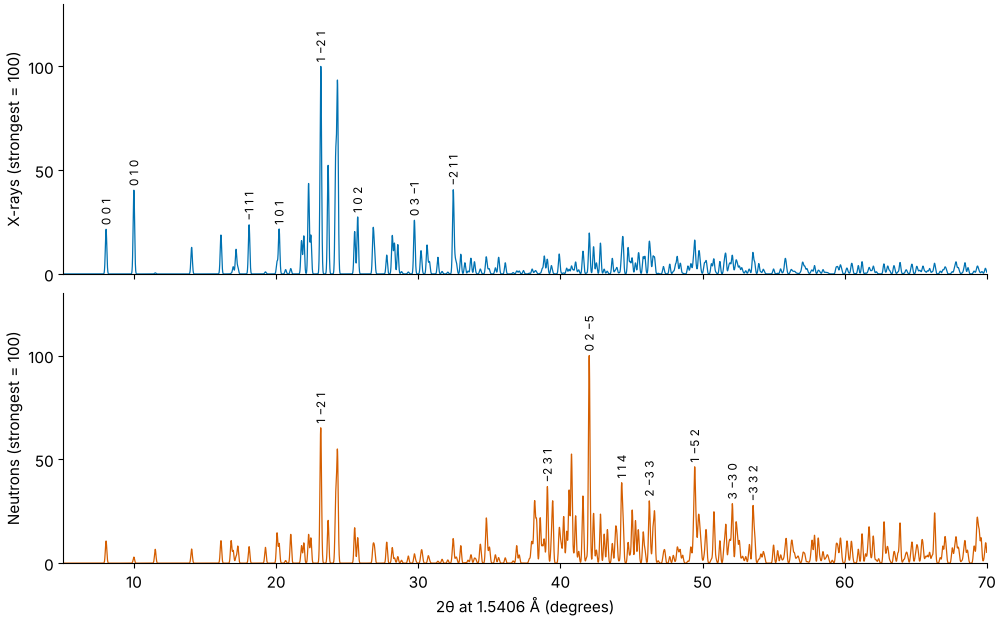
The calculated powder pattern of S76, for X-rays (top) and neutrons (bottom). Lines are given a full width of 0.12°, and some strong peaks are labelled, in the conventional cell of S76, by the reflection that adds the most at their top.

### Polymorph S76

DFT's static cell, in P1, has a = 5.543, b = 9.406 and c = 11.337 Å, with α = 98.7°, β = 98.3° and γ = 106.3°. No thermal expansion could be calculated for it, so that cell is used, and a warm sample's lines would shift.

#### Thermal motion

An atom of mass m has U = Σ E·e·e*/(m·ω²), averaged over the mesh's wave vectors and summed over the branches, where E is a mode's energy with its zero-point part and e the atom's part of its eigenvector. These come from the learned potential's harmonic phonons, on a mesh of 12×6×6. A finite mesh misses a little of the longest waves' motion. At 300 K the distinct sites have the following, in Å², with B = 8π²U for the mean.

| Element and Wyckoff letter | x | y | z | Least U | Middle | Greatest | Mean U | B |
| --- | --- | --- | --- | --- | --- | --- | --- | --- |
| F a | 0.3601 | 0.0362 | 0.6775 | 0.0128 | 0.0316 | 0.0362 | 0.0269 | 2.12 |
| F a | 0.3172 | 0.5471 | 0.3214 | 0.0127 | 0.0194 | 0.0243 | 0.0188 | 1.48 |
| F a | 0.6095 | 0.9985 | 0.5044 | 0.0151 | 0.0187 | 0.0270 | 0.0203 | 1.60 |
| F a | 0.3550 | 0.4616 | 0.0232 | 0.0307 | 0.0321 | 0.0429 | 0.0352 | 2.78 |
| F a | 0.3103 | 0.7270 | 0.4970 | 0.0133 | 0.0145 | 0.0195 | 0.0158 | 1.25 |
| F a | 0.1090 | 0.9526 | 0.0889 | 0.0180 | 0.0371 | 0.0585 | 0.0379 | 2.99 |
| F a | 0.9482 | 0.1848 | 0.7453 | 0.0182 | 0.0534 | 0.0679 | 0.0465 | 3.67 |
| F a | 0.9594 | 0.3349 | 0.3714 | 0.0161 | 0.0223 | 0.0287 | 0.0224 | 1.77 |
| F a | 0.8793 | 0.5898 | 0.3618 | 0.0112 | 0.0217 | 0.0248 | 0.0192 | 1.52 |
| F a | 0.2983 | 0.8080 | 0.2418 | 0.0132 | 0.0288 | 0.0355 | 0.0258 | 2.04 |
| F a | 0.3949 | 0.1601 | 0.3755 | 0.0121 | 0.0289 | 0.0505 | 0.0305 | 2.41 |
| F a | 0.6505 | 0.0315 | 0.0823 | 0.0146 | 0.0283 | 0.0458 | 0.0296 | 2.33 |
| F a | 0.9838 | 0.5469 | 0.1056 | 0.0202 | 0.0288 | 0.0400 | 0.0297 | 2.35 |
| F a | 0.6159 | 0.2862 | 0.1861 | 0.0158 | 0.0376 | 0.0435 | 0.0323 | 2.55 |
| F a | 0.8632 | 0.2593 | 0.9628 | 0.0160 | 0.0331 | 0.0426 | 0.0306 | 2.41 |
| F a | 0.1118 | 0.2417 | 0.1774 | 0.0157 | 0.0262 | 0.0399 | 0.0273 | 2.15 |
| F a | 0.9793 | 0.5175 | 0.5696 | 0.0132 | 0.0216 | 0.0324 | 0.0224 | 1.77 |
| F a | 0.0011 | 0.4756 | 0.8364 | 0.0141 | 0.0419 | 0.0594 | 0.0385 | 3.04 |
| F a | 0.3087 | 0.7511 | 0.9996 | 0.0160 | 0.0208 | 0.0335 | 0.0235 | 1.85 |
| F a | 0.7806 | 0.7429 | 0.5693 | 0.0109 | 0.0189 | 0.0283 | 0.0194 | 1.53 |
| F a | 0.3156 | 0.1803 | 0.9254 | 0.0160 | 0.0303 | 0.0379 | 0.0281 | 2.22 |
| F a | 0.6359 | 0.2856 | 0.6097 | 0.0160 | 0.0237 | 0.0490 | 0.0296 | 2.33 |
| F a | 0.7943 | 0.0559 | 0.3059 | 0.0169 | 0.0211 | 0.0326 | 0.0235 | 1.86 |
| F a | 0.4759 | 0.7281 | 0.7550 | 0.0153 | 0.0193 | 0.0347 | 0.0231 | 1.82 |
| F a | 0.8382 | 0.9686 | 0.8696 | 0.0213 | 0.0366 | 0.1048 | 0.0543 | 4.29 |
| F a | 0.4049 | 0.3966 | 0.7938 | 0.0150 | 0.0442 | 0.0727 | 0.0440 | 3.47 |
| F a | 0.7874 | 0.7622 | 0.1883 | 0.0149 | 0.0249 | 0.0468 | 0.0289 | 2.28 |
| F a | 0.0596 | 0.7748 | 0.7790 | 0.0173 | 0.0248 | 0.0345 | 0.0255 | 2.02 |
| F a | 0.1169 | 0.1998 | 0.5510 | 0.0150 | 0.0292 | 0.0366 | 0.0269 | 2.13 |
| F a | 0.3869 | 0.4789 | 0.5240 | 0.0113 | 0.0209 | 0.0306 | 0.0209 | 1.65 |
| F a | 0.0971 | 0.9271 | 0.4464 | 0.0148 | 0.0206 | 0.0334 | 0.0229 | 1.81 |
| F a | 0.7844 | 0.6875 | 0.9490 | 0.0142 | 0.0220 | 0.0476 | 0.0279 | 2.20 |
| Ge a | 0.8157 | 0.1821 | 0.2092 | 0.0129 | 0.0160 | 0.0222 | 0.0171 | 1.35 |
| Ge a | 0.1298 | 0.5288 | 0.4420 | 0.0096 | 0.0121 | 0.0149 | 0.0122 | 0.96 |
| Sb a | 0.0433 | 0.7475 | 0.0930 | 0.0104 | 0.0141 | 0.0214 | 0.0153 | 1.21 |
| Sb a | 0.3699 | 0.1106 | 0.5280 | 0.0106 | 0.0135 | 0.0157 | 0.0133 | 1.05 |
| Sb a | 0.1449 | 0.3230 | 0.8859 | 0.0123 | 0.0149 | 0.0335 | 0.0202 | 1.60 |
| Bi a | 0.6560 | 0.7735 | 0.3905 | 0.0103 | 0.0106 | 0.0181 | 0.0130 | 1.03 |
| Bi a | 0.7234 | 0.5917 | 0.7104 | 0.0114 | 0.0117 | 0.0269 | 0.0167 | 1.32 |
| Bi a | 0.4623 | 0.9433 | 0.8695 | 0.0143 | 0.0179 | 0.0287 | 0.0203 | 1.60 |

| T (K) | Mean U of F | Mean U of Ge | Mean U of Sb | Mean U of Bi |
| --- | --- | --- | --- | --- |
| 0 | 0.0050 | 0.0018 | 0.0015 | 0.0013 |
| 100 | 0.0109 | 0.0053 | 0.0057 | 0.0057 |
| 200 | 0.0194 | 0.0099 | 0.0109 | 0.0112 |
| 300 | 0.0284 | 0.0146 | 0.0163 | 0.0167 |
| 400 | 0.0375 | 0.0194 | 0.0216 | 0.0222 |
| 600 | 0.0558 | 0.0290 | 0.0324 | 0.0332 |
| 900 | 0.0833 | 0.0434 | 0.0485 | 0.0498 |

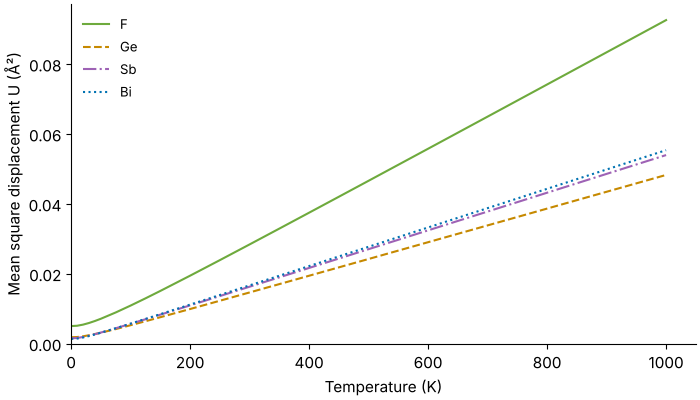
The harmonic mean square displacement along one direction in S76, averaged over directions and over each element's atoms. What remains at 0 K is zero-point motion.

#### The strongest X-ray line, worked through

For 0 1 −3, d = 3.6549 Å, so 2θ = 24.33° and sin θ/λ = 0.1368 per Å. Each element's sum is over its atoms in the calculated cell of 40, and holds their phases and thermal factors.

| Element | f (electrons) | Sum, real part | Imaginary part |
| --- | --- | --- | --- |
| F | 7.77 | −0.936 | 0.269 |
| Ge | 28.04 | −0.633 | 0.610 |
| Sb | 44.90 | −2.431 | −0.814 |
| Bi | 75.48 | −2.239 | 0.495 |

Adding f times each sum gives |F| = 303.8 electrons. The line's strength is |F|² times the number of equivalent reflections, 2, times the Lorentz and polarisation factor (1 + cos²2θ)/(sin²θ·cos θ) = 42.2. Neutrons have the same form without the factor 1 + cos²2θ.

#### Lines

From 2θ = 3.1° to 70°, 407 distinct reflections reach 1% of the strongest for X-rays or for neutrons. These are the 150 strongest. Reflections that overlap are listed apart.

| h k l | d (Å) | 2θ (°) | Equivalents | X-ray F (electrons) | X-ray strength (strongest = 100) | Neutron F (fm) | Neutron strength (strongest = 100) |
| --- | --- | --- | --- | --- | --- | --- | --- |
| 0 0 1 | 10.9869 | 8.04 | 2 | 59.7 | 37.0 | 8.6 | 12.7 |
| 0 1 0 | 8.8416 | 10.00 | 2 | 101.9 | 69.5 | 5.6 | 3.5 |
| 0 1 −1 | 7.6895 | 11.50 | 2 | 13.4 | 0.9 | 9.7 | 7.9 |
| 0 1 1 | 6.2944 | 14.06 | 2 | 81.0 | 22.0 | 12.0 | 8.1 |
| 0 0 2 | 5.4934 | 16.12 | 2 | 112.8 | 32.3 | 17.3 | 12.9 |
| 1 −1 0 | 5.2610 | 16.84 | 2 | 14.6 | 0.5 | 18.0 | 12.8 |
| 0 1 −2 | 5.1570 | 17.18 | 2 | 95.2 | 20.2 | 9.5 | 3.4 |
| 1 0 −1 | 5.1191 | 17.31 | 2 | 49.7 | 5.4 | 16.1 | 9.6 |
| −1 1 1 | 4.8967 | 18.10 | 2 | 142.8 | 40.8 | 16.6 | 9.5 |
| 1 −1 1 | 4.6067 | 19.25 | 2 | 31.3 | 1.7 | 17.2 | 9.0 |
| 0 2 0 | 4.4208 | 20.07 | 2 | 75.8 | 9.3 | 22.8 | 14.6 |
| 1 0 1 | 4.3894 | 20.21 | 2 | 152.6 | 37.1 | 20.0 | 11.0 |
| 1 0 −2 | 4.2205 | 21.03 | 2 | 55.2 | 4.5 | 25.4 | 16.5 |
| 1 1 −1 | 4.0758 | 21.79 | 2 | 141.7 | 27.4 | 20.4 | 9.9 |
| 1 −2 0 | 4.0457 | 21.95 | 2 | 153.1 | 31.5 | 22.1 | 11.5 |
| 1 1 0 | 3.9857 | 22.29 | 2 | 239.8 | 74.9 | 26.8 | 16.4 |
| −1 1 2 | 3.9575 | 22.45 | 2 | 157.5 | 31.8 | 25.3 | 14.4 |
| 0 2 −2 | 3.8448 | 23.11 | 2 | 147.6 | 26.3 | 32.4 | 22.4 |
| 0 2 1 | 3.8411 | 23.14 | 2 | 236.1 | 67.1 | 34.5 | 25.3 |
| 1 −2 1 | 3.8370 | 23.16 | 2 | 271.8 | 88.7 | 41.0 | 35.6 |
| −1 2 1 | 3.7573 | 23.66 | 2 | 280.0 | 90.1 | 34.7 | 24.5 |
| 1 1 −2 | 3.6757 | 24.19 | 2 | 289.3 | 91.8 | 42.1 | 34.5 |
| 0 0 3 | 3.6623 | 24.28 | 2 | 107.2 | 12.5 | 25.9 | 13.0 |
| 1 −1 2 | 3.6592 | 24.30 | 2 | 219.7 | 52.4 | 30.9 | 18.5 |
| 0 1 −3 | 3.6549 | 24.33 | 2 | 303.8 | 100.0 | 43.6 | 36.6 |
| 1 1 1 | 3.4864 | 25.53 | 2 | 189.4 | 35.1 | 33.9 | 20.2 |
| 1 0 2 | 3.4580 | 25.74 | 2 | 221.7 | 47.3 | 29.0 | 14.6 |
| 1 0 −3 | 3.3206 | 26.83 | 2 | 198.8 | 34.9 | 24.3 | 9.5 |
| 1 −2 2 | 3.3091 | 26.92 | 2 | 143.2 | 18.0 | 22.7 | 8.2 |
| −1 2 2 | 3.2084 | 27.78 | 2 | 138.2 | 15.6 | 28.3 | 12.0 |
| 0 1 3 | 3.1648 | 28.17 | 2 | 199.2 | 31.5 | 24.7 | 8.9 |
| 0 2 −3 | 3.1506 | 28.30 | 2 | 98.8 | 7.7 | 1.2 | 0.0 |
| 0 2 2 | 3.1472 | 28.33 | 2 | 153.6 | 18.5 | 14.1 | 2.9 |
| −1 1 3 | 3.1225 | 28.56 | 2 | 177.5 | 24.3 | 16.3 | 3.8 |
| 0 3 −1 | 3.0026 | 29.73 | 2 | 250.5 | 44.5 | 19.8 | 5.2 |
| 1 −3 1 | 2.9577 | 30.19 | 2 | 161.1 | 17.8 | 16.1 | 3.3 |
| 1 2 −2 | 2.9176 | 30.62 | 2 | 186.6 | 23.2 | 3.2 | 0.1 |
| 1 −1 3 | 2.9012 | 30.80 | 2 | 118.5 | 9.2 | 9.6 | 1.1 |
| 0 3 −2 | 2.8481 | 31.38 | 2 | 147.9 | 13.8 | 9.7 | 1.1 |
| −2 1 1 | 2.7559 | 32.46 | 2 | 321.6 | 60.7 | 27.7 | 8.5 |
| 1 0 3 | 2.7532 | 32.49 | 2 | 119.0 | 8.3 | 18.0 | 3.6 |
| 0 0 4 | 2.7467 | 32.57 | 2 | 115.7 | 7.8 | 2.0 | 0.0 |
| 0 3 1 | 2.7126 | 32.99 | 2 | 169.9 | 16.3 | 30.4 | 10.0 |
| 1 2 1 | 2.6898 | 33.28 | 2 | 129.4 | 9.3 | 5.7 | 0.3 |
| 2 0 −1 | 2.6581 | 33.69 | 2 | 120.2 | 7.8 | 14.4 | 2.2 |
| 1 2 −3 | 2.6380 | 33.96 | 2 | 137.6 | 10.1 | 15.9 | 2.6 |
| 0 2 −4 | 2.5785 | 34.76 | 2 | 127.7 | 8.2 | 31.8 | 9.9 |
| 0 2 3 | 2.5759 | 34.80 | 2 | 87.5 | 3.9 | 40.0 | 15.7 |
| −1 1 4 | 2.5170 | 35.64 | 2 | 135.6 | 8.8 | 15.9 | 2.4 |
| 0 1 4 | 2.4846 | 36.12 | 2 | 141.2 | 9.3 | 18.2 | 3.0 |
| 2 0 1 | 2.4324 | 36.93 | 2 | 60.0 | 1.6 | 33.2 | 9.7 |
| 1 2 2 | 2.3684 | 37.96 | 2 | 12.9 | 0.1 | 30.8 | 7.9 |
| 2 0 −3 | 2.3549 | 38.19 | 2 | 55.0 | 1.2 | 61.5 | 31.4 |
| 1 3 −1 | 2.3503 | 38.26 | 2 | 72.1 | 2.1 | 32.2 | 8.6 |
| 2 −3 0 | 2.3462 | 38.33 | 2 | 40.4 | 0.7 | 50.0 | 20.6 |
| 2 1 −2 | 2.3317 | 38.58 | 2 | 36.3 | 0.5 | 56.4 | 25.8 |
| 2 −1 2 | 2.3233 | 38.73 | 2 | 103.5 | 4.3 | 33.9 | 9.3 |
| 2 1 0 | 2.3150 | 38.87 | 2 | 171.7 | 11.7 | 22.0 | 3.9 |
| 2 −2 2 | 2.3033 | 39.08 | 2 | 144.3 | 8.1 | 48.7 | 18.9 |
| −2 3 1 | 2.3021 | 39.10 | 2 | 97.7 | 3.7 | 56.2 | 25.0 |
| 2 −3 1 | 2.2870 | 39.37 | 2 | 132.7 | 6.8 | 37.3 | 10.9 |
| 1 3 0 | 2.2816 | 39.46 | 2 | 48.8 | 0.9 | 65.7 | 33.7 |
| 0 4 −1 | 2.2570 | 39.91 | 2 | 198.6 | 14.7 | 42.0 | 13.5 |
| 1 0 4 | 2.2543 | 39.96 | 2 | 87.8 | 2.9 | 34.6 | 9.1 |
| 0 3 −4 | 2.2490 | 40.06 | 2 | 35.3 | 0.5 | 36.6 | 10.2 |
| 0 1 −5 | 2.2412 | 40.20 | 2 | 40.5 | 0.6 | 35.2 | 9.3 |
| −1 2 4 | 2.2391 | 40.25 | 2 | 28.4 | 0.3 | 50.5 | 19.2 |
| 1 −4 2 | 2.2286 | 40.44 | 2 | 115.0 | 4.8 | 49.1 | 18.0 |
| −2 2 3 | 2.2204 | 40.60 | 2 | 71.7 | 1.8 | 41.0 | 12.5 |
| −1 3 3 | 2.2191 | 40.62 | 2 | 78.1 | 2.2 | 63.6 | 30.0 |
| 0 4 −2 | 2.2113 | 40.77 | 2 | 74.7 | 2.0 | 55.8 | 22.9 |
| 0 4 0 | 2.2104 | 40.79 | 2 | 114.2 | 4.6 | 73.7 | 40.0 |
| 2 1 −3 | 2.1956 | 41.08 | 2 | 122.5 | 5.2 | 48.3 | 16.9 |
| −2 3 2 | 2.1704 | 41.58 | 2 | 203.9 | 14.1 | 66.3 | 31.2 |
| 2 1 1 | 2.1678 | 41.63 | 2 | 142.0 | 6.8 | 39.1 | 10.8 |
| 0 2 −5 | 2.1485 | 42.02 | 2 | 268.7 | 24.0 | 119.7 | 100.0 |
| 0 2 4 | 2.1466 | 42.06 | 2 | 184.6 | 11.3 | 50.1 | 17.5 |
| 2 −3 2 | 2.1452 | 42.09 | 2 | 68.7 | 1.6 | 39.8 | 11.0 |
| 1 3 1 | 2.1332 | 42.34 | 2 | 262.8 | 22.6 | 64.3 | 28.4 |
| 1 −3 4 | 2.1238 | 42.53 | 2 | 168.7 | 9.2 | 33.1 | 7.5 |
| 2 0 −4 | 2.1102 | 42.82 | 2 | 283.2 | 25.6 | 64.4 | 28.0 |
| −2 1 4 | 2.0980 | 43.08 | 2 | 83.1 | 2.2 | 49.7 | 16.5 |
| 0 4 −3 | 2.0885 | 43.29 | 2 | 82.3 | 2.1 | 37.9 | 9.5 |
| 1 −4 3 | 2.0717 | 43.66 | 2 | 205.9 | 12.9 | 41.5 | 11.2 |
| 2 −2 3 | 2.0614 | 43.88 | 2 | 58.8 | 1.0 | 50.0 | 16.1 |
| 2 −1 3 | 2.0573 | 43.98 | 2 | 130.7 | 5.1 | 46.7 | 14.0 |
| 1 1 4 | 2.0428 | 44.31 | 2 | 221.6 | 14.5 | 82.2 | 42.9 |
| −1 4 2 | 2.0392 | 44.39 | 2 | 232.6 | 15.9 | 18.4 | 2.1 |
| 2 2 −2 | 2.0379 | 44.42 | 2 | 209.3 | 12.8 | 48.5 | 14.9 |
| 2 −4 0 | 2.0229 | 44.77 | 2 | 274.7 | 21.7 | 43.4 | 11.8 |
| 1 2 −5 | 2.0168 | 44.91 | 2 | 182.3 | 9.5 | 25.3 | 4.0 |
| 1 3 −4 | 2.0113 | 45.04 | 2 | 190.5 | 10.3 | 48.7 | 14.6 |
| 2 1 −4 | 2.0100 | 45.07 | 2 | 107.3 | 3.3 | 52.7 | 17.1 |
| 2 −4 1 | 2.0010 | 45.28 | 2 | 180.8 | 9.2 | 63.1 | 24.3 |
| 2 2 0 | 1.9929 | 45.48 | 2 | 205.4 | 11.7 | 54.3 | 17.9 |
| −2 3 3 | 1.9902 | 45.54 | 2 | 186.5 | 9.7 | 20.5 | 2.6 |
| −2 2 4 | 1.9787 | 45.82 | 2 | 205.7 | 11.6 | 39.2 | 9.2 |
| −2 4 1 | 1.9780 | 45.84 | 2 | 64.0 | 1.1 | 37.1 | 8.2 |
| 1 −1 5 | 1.9734 | 45.95 | 2 | 226.5 | 13.9 | 34.6 | 7.2 |
| 0 3 −5 | 1.9620 | 46.23 | 2 | 182.7 | 9.0 | 36.6 | 7.9 |
| 2 −3 3 | 1.9613 | 46.25 | 2 | 193.4 | 10.0 | 58.9 | 20.5 |
| 1 −2 5 | 1.9577 | 46.34 | 2 | 216.0 | 12.4 | 34.8 | 7.1 |
| 2 0 3 | 1.9508 | 46.52 | 2 | 226.1 | 13.5 | 55.8 | 18.2 |
| 1 3 2 | 1.9464 | 46.63 | 2 | 218.5 | 12.6 | 69.4 | 28.0 |
| −1 2 5 | 1.9053 | 47.69 | 2 | 180.4 | 8.1 | 25.8 | 3.7 |
| 1 −4 4 | 1.8858 | 48.22 | 2 | 203.2 | 10.1 | 35.6 | 7.0 |
| 1 0 −6 | 1.8451 | 49.35 | 2 | 199.6 | 9.2 | 47.8 | 12.1 |
| 1 −5 2 | 1.8420 | 49.44 | 2 | 202.3 | 9.4 | 78.6 | 32.6 |
| 1 1 −6 | 1.8413 | 49.46 | 2 | 260.0 | 15.5 | 53.1 | 14.8 |
| 2 2 −4 | 1.8379 | 49.56 | 2 | 133.9 | 4.1 | 57.8 | 17.5 |
| 0 3 4 | 1.8330 | 49.70 | 2 | 158.7 | 5.7 | 57.5 | 17.3 |
| 0 0 6 | 1.8311 | 49.75 | 2 | 233.8 | 12.4 | 40.4 | 8.5 |
| 2 −2 4 | 1.8296 | 49.80 | 2 | 114.9 | 3.0 | 44.8 | 10.5 |
| 1 3 −5 | 1.8185 | 50.12 | 2 | 185.3 | 7.7 | 23.7 | 2.9 |
| 2 1 −5 | 1.8132 | 50.28 | 2 | 156.8 | 5.4 | 40.0 | 8.2 |
| 1 2 4 | 1.8016 | 50.62 | 2 | 192.2 | 8.1 | 19.0 | 1.8 |
| −3 2 2 | 1.7961 | 50.79 | 2 | 198.8 | 8.6 | 48.8 | 12.0 |
| 2 −4 3 | 1.7955 | 50.81 | 2 | 122.6 | 3.3 | 58.3 | 17.1 |
| 2 1 3 | 1.7821 | 51.22 | 2 | 220.6 | 10.3 | 50.8 | 12.8 |
| 0 5 0 | 1.7683 | 51.65 | 2 | 227.9 | 10.8 | 60.1 | 17.7 |
| 2 3 −2 | 1.7589 | 51.95 | 2 | 181.1 | 6.7 | 43.0 | 9.0 |
| −2 2 5 | 1.7553 | 52.06 | 2 | 155.0 | 4.9 | 44.2 | 9.4 |
| 3 −3 0 | 1.7537 | 52.11 | 2 | 168.4 | 5.8 | 42.6 | 8.8 |
| 3 −1 1 | 1.7460 | 52.36 | 2 | 203.7 | 8.4 | 63.1 | 19.1 |
| 0 4 3 | 1.7429 | 52.46 | 2 | 176.7 | 6.3 | 45.9 | 10.1 |
| 3 0 0 | 1.7389 | 52.59 | 2 | 176.1 | 6.2 | 51.0 | 12.4 |
| −3 2 3 | 1.7172 | 53.31 | 2 | 119.9 | 2.8 | 45.2 | 9.5 |
| −3 3 2 | 1.7098 | 53.55 | 2 | 257.0 | 12.7 | 75.3 | 26.2 |
| 3 0 −3 | 1.7064 | 53.67 | 2 | 217.4 | 9.0 | 56.6 | 14.7 |
| −1 3 5 | 1.6980 | 53.96 | 2 | 213.2 | 8.6 | 21.2 | 2.0 |
| 2 3 −4 | 1.6436 | 55.90 | 2 | 138.9 | 3.4 | 50.6 | 11.1 |
| 2 2 3 | 1.5960 | 57.72 | 2 | 127.6 | 2.6 | 53.1 | 11.6 |
| 0 5 2 | 1.5920 | 57.88 | 2 | 191.5 | 5.9 | 60.5 | 15.0 |
| 1 2 5 | 1.5854 | 58.14 | 2 | 126.5 | 2.5 | 58.2 | 13.7 |
| 1 −6 2 | 1.5547 | 59.40 | 2 | 179.8 | 4.9 | 44.7 | 7.8 |
| 2 2 −6 | 1.5475 | 59.71 | 2 | 165.0 | 4.1 | 51.1 | 10.2 |
| 1 1 6 | 1.5296 | 60.48 | 2 | 174.6 | 4.4 | 46.0 | 8.1 |
| 0 3 −7 | 1.5186 | 60.96 | 2 | 219.5 | 6.9 | 45.8 | 7.9 |
| 2 −5 4 | 1.5128 | 61.22 | 2 | 77.2 | 0.8 | 50.0 | 9.4 |
| −1 6 1 | 1.5021 | 61.70 | 2 | 116.4 | 1.9 | 49.9 | 9.2 |
| −3 2 5 | 1.4955 | 62.00 | 2 | 193.0 | 5.1 | 60.9 | 13.7 |
| 2 −6 2 | 1.4789 | 62.78 | 2 | 123.1 | 2.0 | 60.8 | 13.4 |
| −2 1 7 | 1.4558 | 63.89 | 2 | 261.3 | 8.8 | 79.3 | 22.2 |
| 1 5 −5 | 1.4253 | 65.43 | 2 | 83.6 | 0.9 | 53.0 | 9.6 |
| 2 −5 5 | 1.4080 | 66.33 | 2 | 86.6 | 0.9 | 71.0 | 16.9 |
| 2 4 −5 | 1.3948 | 67.05 | 2 | 193.2 | 4.3 | 59.1 | 11.5 |
| −1 1 8 | 1.3550 | 69.29 | 2 | 133.5 | 1.9 | 58.3 | 10.7 |
| 0 3 −8 | 1.3541 | 69.34 | 2 | 155.8 | 2.6 | 49.4 | 7.7 |
| 4 −1 0 | 1.3519 | 69.47 | 2 | 85.1 | 0.8 | 68.8 | 14.9 |
| −4 2 3 | 1.3497 | 69.60 | 2 | 80.8 | 0.7 | 66.1 | 13.7 |

### Limits

As a test, six supercells were drawn from the harmonic phonons' own distribution of displacements, with zero-point motion. This is the rms force that the harmonic constants miss in them, as a share of the whole, at the first of 100, 300 and 600 K where it passes 40%. The test's supercell is smaller than the phonons', and has harmonic constants of its own. A large share need not shift an element's mean frequency much.

| T (K) | All atoms of S76 | F | Ge | Sb | Bi |
| --- | --- | --- | --- | --- | --- |
| 600 | 53% | 59% | 45% | 38% | 51% |

Texture, absorption, anomalous scattering and diffuse scattering are left out. No thermal expansion could be calculated for S76, so its cell is the static one, and a warm sample's lines would shift. With the force constants interpolated between the supercell's own wave vectors, S76 has imaginary modes down to 0.29i THz, which are left out of any sum that meets them. At q = (1/6, 0, 1/6) in the conventional cell's reciprocal axes, interpolation gives 0.29i THz, and a supercell that holds that wave vector gives 0.40 THz. So that mode is an artefact of the interpolation. In S76 53% of the rms force at 600 K isn't harmonic, so its values at that temperature and above are rough. No separate long-range electric term is added to the phonons, so the splitting of longitudinal from transverse optical modes is missing at Γ and rough near it.

## Local structure and the atoms' vibrations of polymorph S76

The phonons here are calculated in the learned interatomic potential that was used for the structure search.

Total scattering and X-ray absorption fine structure see distances between atoms, blurred by vibration. Neighbours tend to move together, so the blur is less than their separate motions would give. For two atoms joined by the unit vector d, the mean square relative displacement is σ² = d·U₁·d + d·U₂·d − 2⟨(d·u₁)(d·u₂)⟩, where U is an atom's own mean square displacement and the last term is summed over all the phonons with their phases.

### Polymorph S76

The phonons are the learned potential's, from a supercell of 2520 atoms and a mesh of 12×6×6 wave vectors. Distances are those of its static structure, with no thermal expansion.

#### Near contacts

Each row is a set of contacts that symmetry makes equal, in the first shell of its two elements. Two elements are listed if their shortest distance is within 1.25 times the larger of their nearest-neighbour distances. A shell ends at the widest gap in their distances that begins within 1.35 times the shortest. σ² is in Å². The last column is the share of the two atoms' separate motion at 300 K that their moving together removes.

| Pair | Length (Å) | In the primitive cell | σ² at 20 K | σ² at 100 K | σ² at 200 K | σ² at 300 K | σ² at 450 K | σ² at 600 K | Correlation |
| --- | --- | --- | --- | --- | --- | --- | --- | --- | --- |
| Ge–F | 1.666 | 1 | 0.0014 | 0.0014 | 0.0014 | 0.0015 | 0.0016 | 0.0019 | 95% |
| Ge–F | 1.668 | 1 | 0.0014 | 0.0014 | 0.0014 | 0.0015 | 0.0017 | 0.0019 | 96% |
| Ge–F | 1.693 | 1 | 0.0015 | 0.0015 | 0.0015 | 0.0016 | 0.0019 | 0.0022 | 95% |
| Ge–F | 1.746 | 1 | 0.0019 | 0.0019 | 0.0022 | 0.0025 | 0.0031 | 0.0038 | 92% |
| Ge–F | 1.749 | 1 | 0.0018 | 0.0019 | 0.0021 | 0.0023 | 0.0029 | 0.0036 | 93% |
| Ge–F | 1.768 | 1 | 0.0019 | 0.0020 | 0.0021 | 0.0023 | 0.0029 | 0.0035 | 91% |
| Ge–F | 1.779 | 1 | 0.0020 | 0.0020 | 0.0021 | 0.0024 | 0.0030 | 0.0036 | 89% |
| Ge–F | 1.809 | 1 | 0.0021 | 0.0022 | 0.0025 | 0.0030 | 0.0038 | 0.0048 | 89% |
| Ge–F | 1.818 | 1 | 0.0023 | 0.0024 | 0.0027 | 0.0032 | 0.0041 | 0.0052 | 85% |
| Ge–F | 1.833 | 1 | 0.0024 | 0.0025 | 0.0028 | 0.0034 | 0.0044 | 0.0055 | 87% |
| Ge–F | 2.211 | 1 | 0.0056 | 0.0103 | 0.0179 | 0.0259 | 0.0382 | 0.0506 | 32% |
| Sb–F | 1.836 | 1 | 0.0014 | 0.0014 | 0.0015 | 0.0015 | 0.0018 | 0.0021 | 95% |
| Sb–F | 1.838 | 1 | 0.0014 | 0.0014 | 0.0015 | 0.0016 | 0.0018 | 0.0021 | 96% |
| Sb–F | 1.848 | 1 | 0.0015 | 0.0015 | 0.0015 | 0.0016 | 0.0019 | 0.0022 | 98% |
| Sb–F | 1.848 | 1 | 0.0015 | 0.0015 | 0.0015 | 0.0017 | 0.0020 | 0.0023 | 98% |
| Sb–F | 1.850 | 1 | 0.0015 | 0.0015 | 0.0015 | 0.0016 | 0.0019 | 0.0022 | 93% |
| Sb–F | 1.854 | 1 | 0.0015 | 0.0015 | 0.0015 | 0.0017 | 0.0019 | 0.0023 | 96% |
| Sb–F | 1.856 | 1 | 0.0015 | 0.0015 | 0.0016 | 0.0017 | 0.0020 | 0.0024 | 94% |
| Sb–F | 1.865 | 1 | 0.0016 | 0.0016 | 0.0016 | 0.0018 | 0.0021 | 0.0025 | 94% |
| Sb–F | 1.884 | 1 | 0.0017 | 0.0017 | 0.0018 | 0.0020 | 0.0024 | 0.0030 | 93% |
| Sb–F | 1.898 | 1 | 0.0017 | 0.0018 | 0.0018 | 0.0020 | 0.0025 | 0.0030 | 93% |
| Sb–F | 1.902 | 1 | 0.0018 | 0.0018 | 0.0019 | 0.0021 | 0.0025 | 0.0031 | 93% |
| Sb–F | 1.910 | 1 | 0.0018 | 0.0018 | 0.0019 | 0.0022 | 0.0027 | 0.0032 | 92% |
| Sb–F | 1.911 | 1 | 0.0018 | 0.0019 | 0.0020 | 0.0023 | 0.0029 | 0.0035 | 92% |
| Sb–F | 1.911 | 1 | 0.0018 | 0.0018 | 0.0019 | 0.0021 | 0.0026 | 0.0032 | 93% |
| Sb–F | 1.918 | 1 | 0.0019 | 0.0019 | 0.0020 | 0.0023 | 0.0029 | 0.0036 | 92% |
| Sb–F | 1.922 | 1 | 0.0019 | 0.0020 | 0.0021 | 0.0024 | 0.0031 | 0.0038 | 90% |
| Sb–F | 1.922 | 1 | 0.0019 | 0.0019 | 0.0020 | 0.0023 | 0.0029 | 0.0035 | 92% |
| Sb–F | 1.926 | 1 | 0.0019 | 0.0019 | 0.0020 | 0.0023 | 0.0029 | 0.0036 | 92% |
| Bi–F | 1.997 | 1 | 0.0017 | 0.0018 | 0.0019 | 0.0021 | 0.0026 | 0.0032 | 96% |
| Bi–F | 2.065 | 1 | 0.0021 | 0.0022 | 0.0025 | 0.0029 | 0.0038 | 0.0048 | 94% |
| Bi–F | 2.104 | 1 | 0.0024 | 0.0025 | 0.0030 | 0.0037 | 0.0050 | 0.0063 | 83% |
| Bi–F | 2.193 | 1 | 0.0029 | 0.0033 | 0.0043 | 0.0057 | 0.0079 | 0.0103 | 82% |
| Bi–F | 2.205 | 1 | 0.0031 | 0.0037 | 0.0050 | 0.0067 | 0.0094 | 0.0122 | 81% |
| Bi–F | 2.266 | 1 | 0.0032 | 0.0039 | 0.0056 | 0.0076 | 0.0108 | 0.0141 | 69% |
| Bi–F | 2.289 | 1 | 0.0035 | 0.0041 | 0.0058 | 0.0079 | 0.0112 | 0.0147 | 78% |
| Bi–F | 2.352 | 1 | 0.0037 | 0.0050 | 0.0077 | 0.0107 | 0.0155 | 0.0203 | 63% |
| Bi–F | 2.357 | 1 | 0.0042 | 0.0056 | 0.0086 | 0.0120 | 0.0174 | 0.0229 | 53% |
| Bi–F | 2.359 | 1 | 0.0030 | 0.0038 | 0.0056 | 0.0076 | 0.0108 | 0.0142 | 84% |
| Bi–F | 2.386 | 1 | 0.0033 | 0.0047 | 0.0074 | 0.0103 | 0.0149 | 0.0196 | 67% |
| Bi–F | 2.400 | 1 | 0.0035 | 0.0048 | 0.0074 | 0.0103 | 0.0149 | 0.0196 | 72% |
| Bi–F | 2.428 | 1 | 0.0034 | 0.0047 | 0.0073 | 0.0102 | 0.0148 | 0.0194 | 64% |
| Bi–F | 2.440 | 1 | 0.0033 | 0.0047 | 0.0073 | 0.0103 | 0.0148 | 0.0195 | 69% |
| Bi–F | 2.484 | 1 | 0.0039 | 0.0057 | 0.0091 | 0.0128 | 0.0186 | 0.0245 | 67% |
| Bi–F | 2.485 | 1 | 0.0038 | 0.0065 | 0.0109 | 0.0155 | 0.0227 | 0.0300 | 44% |
| Bi–F | 2.504 | 1 | 0.0037 | 0.0058 | 0.0095 | 0.0134 | 0.0196 | 0.0258 | 53% |
| Bi–F | 2.542 | 1 | 0.0048 | 0.0077 | 0.0129 | 0.0185 | 0.0272 | 0.0360 | 51% |
| Bi–F | 2.543 | 1 | 0.0038 | 0.0060 | 0.0098 | 0.0139 | 0.0202 | 0.0267 | 50% |
| Bi–F | 2.555 | 1 | 0.0038 | 0.0062 | 0.0104 | 0.0148 | 0.0217 | 0.0287 | 58% |
| Bi–F | 2.557 | 1 | 0.0037 | 0.0058 | 0.0095 | 0.0135 | 0.0197 | 0.0260 | 45% |
| Bi–F | 2.627 | 1 | 0.0041 | 0.0071 | 0.0121 | 0.0173 | 0.0254 | 0.0336 | 56% |

Where a shell is narrow, a measurement sees its thermal σ² and the static variance of its lengths added together. By kind, and split at any gap of over 0.2 Å, these are:

| Pair | Contacts in the primitive cell | Mean length (Å) | Static variance (Å²) | Thermal σ² at 20 K (Å²) | At 300 K | Range of lengths (Å) | Range of σ² at 300 K |
| --- | --- | --- | --- | --- | --- | --- | --- |
| Ge–F from 1.67 Å | 10 | 1.753 | 0.0033 | 0.0019 | 0.0024 | 1.666 to 1.833 | 0.0015 to 0.0034 |
| Ge–F from 2.21 Å | 1 | 2.211 | 0.0000 | 0.0056 | 0.0259 | 2.211 to 2.211 | 0.0259 to 0.0259 |
| Sb–F | 18 | 1.883 | 0.0010 | 0.0017 | 0.0020 | 1.836 to 1.926 | 0.0015 to 0.0024 |
| Bi–F | 22 | 2.370 | 0.0285 | 0.0034 | 0.0104 | 1.997 to 2.627 | 0.0021 to 0.0185 |

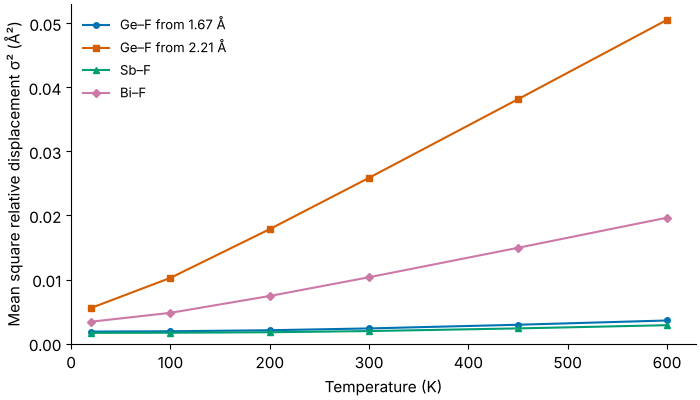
The mean σ² of each kind of near contact in S76. A stiff bond has a small value that rises slowly.

#### Pair distribution

Every pair within 13.5 Å adds a Gaussian of variance σ² at its distance. With ρᵢⱼ(r) the pairs of two elements per Å and per atom, each counted from both of its atoms, ρ the atoms per Å³ and w an element's weight, G(r) = Σ wᵢ·wⱼ·ρᵢⱼ(r)/(⟨w⟩²·r) − 4πr·ρ. Here ρ = 1/13.950. For X-rays w is taken as the atomic number, and for neutrons it is the natural element's scattering length in pymatgen's table. At 300 K, in 1/Å²:

| r (Å) | X-rays | neutrons |
| --- | --- | --- |
| 1.20 | −1.08 | −1.08 |
| 1.30 | −1.17 | −1.17 |
| 1.40 | −1.26 | −1.26 |
| 1.50 | −1.35 | −1.35 |
| 1.60 | −1.30 | −1.22 |
| 1.70 | −0.53 | 0.06 |
| 1.80 | 0.94 | 1.01 |
| 1.90 | 2.51 | 1.33 |
| 2.00 | −0.54 | −0.95 |
| 2.10 | −0.86 | −1.19 |
| 2.20 | −0.75 | −1.12 |
| 2.30 | −0.30 | −0.70 |
| 2.40 | 0.09 | 0.17 |
| 2.50 | 0.16 | 1.59 |
| 2.60 | −0.12 | 2.76 |
| 2.70 | −0.75 | 2.29 |
| 2.80 | −1.39 | 0.93 |
| 2.90 | −1.71 | 0.10 |
| 3.00 | −1.85 | −0.29 |
| 3.10 | −1.96 | −0.58 |
| 3.20 | −1.97 | −0.83 |
| 3.30 | −1.49 | −0.96 |
| 3.40 | −1.50 | −1.14 |
| 3.50 | −1.79 | −1.22 |
| 3.60 | −1.66 | −1.10 |
| 3.70 | −1.40 | −0.78 |
| 3.80 | −1.00 | −0.52 |
| 3.90 | −0.26 | −0.63 |
| 4.00 | 0.75 | −0.39 |
| 4.10 | 2.04 | −0.06 |
| 4.20 | 4.13 | 0.34 |
| 4.30 | 4.67 | 0.61 |
| 4.40 | 4.29 | 0.75 |
| 4.50 | 2.67 | 0.74 |
| 4.60 | 1.80 | 0.86 |
| 4.70 | 1.57 | 0.96 |
| 4.80 | 0.86 | 0.79 |
| 4.90 | −0.15 | 0.50 |
| 5.00 | −0.90 | 0.28 |
| 5.10 | −1.15 | 0.20 |
| 5.20 | −1.04 | 0.24 |
| 5.30 | −0.62 | 0.36 |
| 5.40 | 0.20 | 0.51 |
| 5.50 | 0.81 | 0.50 |
| 5.60 | 0.36 | 0.17 |
| 5.70 | −0.63 | −0.32 |
| 5.80 | −1.18 | −0.59 |
| 5.90 | −1.15 | −0.63 |
| 6.00 | −0.73 | −0.54 |
| 6.10 | −0.20 | −0.38 |
| 6.20 | 0.02 | −0.30 |
| 6.30 | −0.15 | −0.40 |
| 6.40 | −0.28 | −0.56 |
| 6.50 | −0.26 | −0.63 |
| 6.60 | −0.39 | −0.58 |
| 6.70 | −0.78 | −0.42 |
| 6.80 | −1.16 | −0.22 |
| 6.90 | −1.29 | 0.01 |
| 7.00 | −1.21 | 0.21 |
| 7.10 | −0.94 | 0.38 |
| 7.20 | −0.62 | 0.52 |
| 7.30 | −0.48 | 0.61 |
| 7.40 | −0.48 | 0.60 |
| 7.50 | −0.38 | 0.47 |
| 7.60 | −0.08 | 0.30 |
| 7.70 | 0.34 | 0.13 |
| 7.80 | 0.64 | 0.00 |
| 7.90 | 0.66 | −0.12 |
| 8.00 | 0.45 | −0.24 |

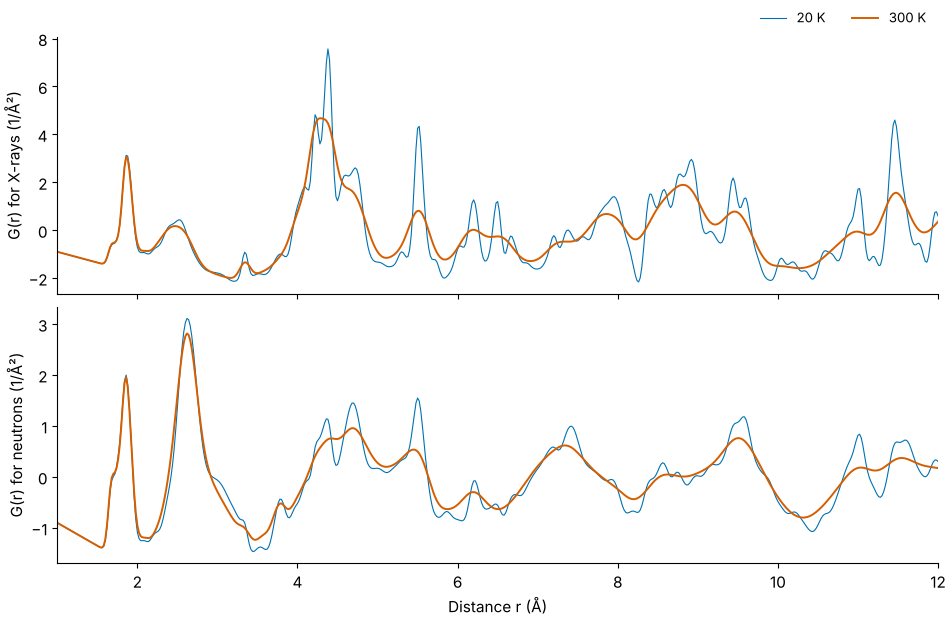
The reduced pair distribution function of S76 at 20 and 300 K, weighted for X-rays and for neutrons. The peaks' widths come from harmonic vibration alone, with no instrument's blur.

#### Kinetic energies and isotopes

An atom's kinetic energy K is half of its share of every mode's energy, and its mean force constant is its mass times its mean square angular frequency. K exceeds the classical 3kT/2 by an amount that, when hot, goes as the force constant over the mass, so among one element's sites the stiffest draws the heavy isotopes most. Modes too soft to count elsewhere are given their classical energy here. For a nominal isotope one unit heavier than the element's mean mass m, whether or not it has one, ln β = (K/kT − 3/2)/(m + 1), to first order in the mass. For the first site below at 300 K that is (46.994/25.852 − 1.5)/(19.00 + 1) = 15.89×10⁻³. Between two phases at equilibrium the difference of their 1000 ln β is the vibrational part of the fractionation, per thousand. In the heaviest elements the nucleus's size matters more.

| Element | Atoms | Nearest neighbour (Å) | K at 20 K (meV) | K at 300 K | K at 600 K | Force constant (N/m) | 1000 ln β at 300 K | At 600 K |
| --- | --- | --- | --- | --- | --- | --- | --- | --- |
| F | 1 | 1.922 | 27.499 | 46.994 | 81.935 | 135 | 15.89 | 4.24 |
| F | 1 | 1.833 | 31.486 | 48.357 | 82.626 | 156 | 18.53 | 4.90 |
| F | 1 | 1.918 | 30.123 | 48.003 | 82.475 | 152 | 17.84 | 4.76 |
| F | 1 | 1.848 | 31.000 | 49.810 | 83.622 | 190 | 21.34 | 5.87 |
| F | 1 | 1.809 | 33.397 | 49.441 | 83.239 | 175 | 20.63 | 5.50 |
| F | 1 | 1.854 | 31.057 | 49.878 | 83.656 | 191 | 21.47 | 5.90 |
| F | 1 | 1.848 | 32.365 | 50.447 | 83.972 | 201 | 22.57 | 6.20 |
| F | 1 | 1.746 | 32.150 | 49.610 | 83.431 | 183 | 20.95 | 5.68 |
| F | 1 | 1.818 | 29.409 | 47.360 | 82.095 | 140 | 16.60 | 4.39 |
| F | 1 | 1.910 | 28.841 | 47.754 | 82.364 | 149 | 17.36 | 4.65 |
| F | 1 | 1.850 | 30.872 | 49.811 | 83.632 | 190 | 21.34 | 5.88 |
| F | 1 | 1.749 | 29.759 | 48.626 | 82.895 | 166 | 19.05 | 5.16 |
| F | 1 | 1.838 | 31.644 | 50.338 | 83.954 | 201 | 22.36 | 6.19 |
| F | 1 | 1.668 | 31.761 | 51.265 | 84.629 | 224 | 24.15 | 6.84 |
| F | 1 | 1.865 | 31.175 | 49.465 | 83.382 | 181 | 20.67 | 5.63 |
| F | 1 | 1.666 | 32.793 | 51.567 | 84.797 | 229 | 24.74 | 7.00 |
| F | 1 | 1.768 | 30.443 | 48.603 | 82.846 | 164 | 19.00 | 5.12 |
| F | 1 | 1.926 | 28.228 | 47.344 | 82.123 | 141 | 16.57 | 4.42 |
| F | 1 | 1.911 | 29.964 | 47.979 | 82.464 | 151 | 17.80 | 4.75 |
| F | 1 | 2.104 | 27.032 | 45.943 | 81.311 | 115 | 13.86 | 3.63 |
| F | 1 | 1.898 | 28.843 | 47.927 | 82.477 | 152 | 17.70 | 4.76 |
| F | 1 | 1.856 | 31.256 | 49.660 | 83.515 | 186 | 21.05 | 5.76 |
| F | 1 | 1.693 | 31.655 | 50.388 | 84.021 | 203 | 22.46 | 6.25 |
| F | 1 | 2.193 | 24.232 | 44.648 | 80.608 | 93 | 11.35 | 2.95 |
| F | 1 | 1.997 | 26.408 | 46.966 | 81.948 | 136 | 15.84 | 4.25 |
| F | 1 | 1.911 | 28.408 | 47.752 | 82.372 | 149 | 17.36 | 4.66 |
| F | 1 | 1.902 | 29.054 | 47.995 | 82.509 | 153 | 17.83 | 4.79 |
| F | 1 | 2.065 | 25.527 | 45.696 | 81.208 | 112 | 13.38 | 3.53 |
| F | 1 | 1.836 | 32.555 | 50.703 | 84.159 | 207 | 23.07 | 6.39 |
| F | 1 | 1.779 | 31.061 | 48.671 | 82.859 | 164 | 19.14 | 5.13 |
| F | 1 | 1.922 | 29.350 | 47.771 | 82.353 | 148 | 17.39 | 4.64 |
| F | 1 | 1.884 | 30.198 | 48.675 | 82.905 | 166 | 19.14 | 5.17 |
| Ge | 1 | 1.666 | 27.094 | 49.170 | 83.434 | 712 | 5.46 | 1.54 |
| Ge | 1 | 1.746 | 29.752 | 48.443 | 82.755 | 616 | 5.08 | 1.37 |
| Sb | 1 | 1.838 | 23.583 | 46.598 | 81.832 | 855 | 2.46 | 0.67 |
| Sb | 1 | 1.836 | 23.796 | 46.572 | 81.821 | 853 | 2.46 | 0.67 |
| Sb | 1 | 1.848 | 23.609 | 46.625 | 81.849 | 858 | 2.47 | 0.68 |
| Bi | 1 | 2.104 | 9.783 | 39.994 | 78.180 | 209 | 0.22 | 0.06 |
| Bi | 1 | 2.065 | 10.236 | 40.107 | 78.238 | 228 | 0.24 | 0.06 |
| Bi | 1 | 1.997 | 9.268 | 40.102 | 78.247 | 233 | 0.24 | 0.06 |

### Limits

As a test, six supercells were drawn from the harmonic phonons' own distribution of displacements, with zero-point motion. This is the rms force that the harmonic constants miss in them, as a share of the whole, at the first of 100, 300 and 600 K where it passes 40%. The test's supercell is smaller than the phonons', and has harmonic constants of its own. A large share need not shift an element's mean frequency much.

| T (K) | All atoms of S76 | F | Ge | Sb | Bi |
| --- | --- | --- | --- | --- | --- |
| 600 | 53% | 59% | 45% | 38% | 51% |

The motion is harmonic, so the peaks are symmetric. These values have no error bar of their own. With the force constants interpolated between the supercell's own wave vectors, S76 has imaginary modes down to 0.29i THz, which are left out of any sum that meets them. At q = (1/6, 0, 1/6) in the conventional cell's reciprocal axes, interpolation gives 0.29i THz, and a supercell that holds that wave vector gives 0.40 THz. So that mode is an artefact of the interpolation. In S76 53% of the rms force at 600 K isn't harmonic, so its values at that temperature and above are rough. No separate long-range electric term is added to the phonons, so the splitting of longitudinal from transverse optical modes is missing at Γ and rough near it.
